# Simulated properties of CeV3SbF20, polymorph F3

The nominal charges in CeV3SbF20 are Ce +3, V +4, Sb +5 and F -1. A structure search gave the polymorphs and their orderings their names. “The learned potential” is the interatomic potential of that search. Our DFT code, like VASP, is a plane-wave DFT code. r²SCAN+EpsX is a hybrid whose share of exact exchange is set by the crystal's calculated ε∞. These logs supplement a report on the compound, whose other calculations supply the inputs that aren't derived here.

F3-1, one ordering of polymorph F3, as partly relaxed in r²SCAN+rVV10 with no U, in fractional coordinates:
P1; a 8.090, b 8.318, c 11.058, α 82.3, β 79.0, γ 79.2
Ce 0.923 0.570 0.539
Ce 0.297 0.671 0.934
V 0.876 0.506 0.171
V 0.828 0.645 0.848
V 0.503 0.879 0.463
V 0.424 0.462 0.611
V 0.393 0.557 0.287
V 0.848 0.963 0.053
Sb 0.017 0.063 0.520
Sb 0.413 0.152 0.982
F 0.018 0.838 0.497
F 0.008 0.013 0.690
F 0.782 0.131 0.531
F 0.049 0.285 0.535
F 0.188 0.520 0.612
F 0.903 0.298 0.174
F 0.659 0.467 0.591
F 0.901 0.496 0.337
F 0.881 0.465 0.751
F 0.814 0.760 0.693
F 0.462 0.448 0.437
F 0.171 0.608 0.365
F 0.055 0.644 0.846
F 0.855 0.999 0.200
F 0.267 0.003 0.505
F 0.415 0.697 0.565
F 0.439 0.753 0.339
F 0.056 0.110 0.349
F 0.720 0.758 0.439
F 0.885 0.131 0.950
F 0.415 0.924 0.970
F 0.264 0.138 0.133
F 0.233 0.230 0.894
F 0.431 0.374 0.005
F 0.305 0.835 0.782
F 0.424 0.258 0.637
F 0.096 0.533 0.105
F 0.397 0.496 0.773
F 0.365 0.372 0.252
F 0.357 0.675 0.140
F 0.834 0.515 0.005
F 0.599 0.641 0.882
F 0.631 0.514 0.222
F 0.542 0.942 0.594
F 0.600 0.070 0.081
F 0.812 0.734 0.153
F 0.789 0.851 0.933
F 0.584 0.160 0.843
F 0.074 0.869 0.021
F 0.537 0.028 0.343
Ce has 9 F at 2.02–2.58 Å; V has 5 or 6 F at 1.69–2.03 Å (uncounted ones from 2.11); Sb has 6 F at 1.86–2.00 Å.
By those neighbours, no two Ce share an anion; the V polyhedra share corners with one another and form isolated groups; no two Sb share an anion. All the bonds between cations and anions together form a three-dimensional network.

A calculation below may use another cell or other axes, or relax the structure again.

## Magnetism of CeV3SbF20, polymorph F3

These runs look for the magnetic ground state. They fix a Hubbard U, try several fillings of the open shells, and go on to compare spin orders where there are any to compare.

Starting structure, polymorph F3 (state F3-1), from a relaxation in r²SCAN+rVV10 that didn't meet its tolerances
atoms  volume (Å³ an atom)
50     14.279

Our DFT code, linear response in r²SCAN+U, polymorph F3, in a first state, with U in = Ce 4.0 eV, V 4.0 eV, cell repeated 1×1×1
Crystal: 50 atoms, lattice volume = 713.972 Å³
V (atom 40 and its equivalents): n₀ = 2.8098, χ₀ = -0.3072 eV⁻¹, χ = -0.1188 eV⁻¹, U = 5.159 eV
V (atom 41 and its equivalents): n₀ = 2.8690, χ₀ = -1.7768 eV⁻¹, χ = -0.1219 eV⁻¹, U = 7.059 eV
V (atom 42 and its equivalents): n₀ = 2.8438, χ₀ = -0.3070 eV⁻¹, χ = -0.1169 eV⁻¹, U = 5.295 eV
V (atom 43 and its equivalents): n₀ = 2.8128, χ₀ = -0.3040 eV⁻¹, χ = -0.1182 eV⁻¹, U = 5.168 eV
V (atom 44 and its equivalents): n₀ = 2.8112, χ₀ = -0.3049 eV⁻¹, χ = -0.1188 eV⁻¹, U = 5.139 eV
V (atom 45 and its equivalents): n₀ = 2.8442, χ₀ = -0.3097 eV⁻¹, χ = -0.1174 eV⁻¹, U = 5.289 eV
Ce (atom 48 and its equivalents): n₀ = 1.1005, χ₀ = -0.2121 eV⁻¹, χ = -0.0676 eV⁻¹, U = 10.016 eV
Ce (atom 49 and its equivalents): n₀ = 0.8874, χ₀ = -2.7726 eV⁻¹, χ = -0.1066 eV⁻¹, U = 8.636 eV

Our DFT code, linear response in r²SCAN+U, polymorph F3, in the lowest state of an earlier search, with U in = Ce 9.33 eV, V 5.52 eV, cell repeated 1×1×1
Crystal: 50 atoms, lattice volume = 713.972 Å³
V (atom 40 and its equivalents): n₀ = 2.7579, χ₀ = -0.2953 eV⁻¹, χ = -0.1169 eV⁻¹, U = 5.169 eV
V (atom 41 and its equivalents): n₀ = 2.7219, χ₀ = -0.3168 eV⁻¹, χ = -0.1193 eV⁻¹, U = 5.228 eV
V (atom 42 and its equivalents): n₀ = 2.7911, χ₀ = -0.2954 eV⁻¹, χ = -0.1152 eV⁻¹, U = 5.298 eV
V (atom 43 and its equivalents): n₀ = 2.7596, χ₀ = -0.2911 eV⁻¹, χ = -0.1163 eV⁻¹, U = 5.163 eV
V (atom 44 and its equivalents): n₀ = 2.7582, χ₀ = -0.2923 eV⁻¹, χ = -0.1169 eV⁻¹, U = 5.136 eV
V (atom 45 and its equivalents): n₀ = 2.7933, χ₀ = -0.2980 eV⁻¹, χ = -0.1155 eV⁻¹, U = 5.302 eV
Ce (atom 48 and its equivalents): n₀ = 1.0813, χ₀ = -0.0124 eV⁻¹, χ = -0.0120 eV⁻¹, U = 2.544 eV
Ce (atom 49 and its equivalents): n₀ = 1.1084, χ₀ = -0.0177 eV⁻¹, χ = -0.0167 eV⁻¹, U = 3.391 eV

Mean energy of the shell's filled levels (eV), polymorph F3, and the U at which r²SCAN+U meets HSE06: U in + (HSE06 − at U in) / (at U in + 1 − at U in)
element  measured from                      HSE06  at U in  at U in + 1  U (eV)
Ce       the mean of the filled F p levels  4.852  1.698    1.217        2.78

Our DFT code, linear response in r²SCAN+U, polymorph F3, in the lowest state of an earlier search, with U in = Ce 2.78 eV, V 5.22 eV, cell repeated 1×1×1
Crystal: 50 atoms, lattice volume = 713.972 Å³
V (atom 40 and its equivalents): n₀ = 2.7647, χ₀ = -0.2966 eV⁻¹, χ = -0.1173 eV⁻¹, U = 5.152 eV
V (atom 41 and its equivalents): n₀ = 2.9505, χ₀ = -0.4909 eV⁻¹, χ = -0.1060 eV⁻¹, U = 7.109 eV
V (atom 42 and its equivalents): n₀ = 2.8026, χ₀ = -0.2980 eV⁻¹, χ = -0.1154 eV⁻¹, U = 5.309 eV
V (atom 43 and its equivalents): n₀ = 2.7685, χ₀ = -0.2940 eV⁻¹, χ = -0.1166 eV⁻¹, U = 5.172 eV
V (atom 44 and its equivalents): n₀ = 2.7661, χ₀ = -0.2944 eV⁻¹, χ = -0.1171 eV⁻¹, U = 5.141 eV
V (atom 45 and its equivalents): n₀ = 2.8028, χ₀ = -0.3006 eV⁻¹, χ = -0.1163 eV⁻¹, U = 5.275 eV
Ce (atom 48 and its equivalents): n₀ = 0.9786, χ₀ = -2.8878 eV⁻¹, χ = -0.0966 eV⁻¹, U = 9.933 eV
Ce (atom 49 and its equivalents): n₀ = 0.7590, χ₀ = -2.3574 eV⁻¹, χ = -0.1079 eV⁻¹, U = 8.565 eV

Our DFT code, linear response in r²SCAN+U, polymorph F3, in the lowest state of the search below, with U in = Ce 9.25 eV, V 5.53 eV, cell repeated 1×1×1
Crystal: 50 atoms, lattice volume = 713.972 Å³
V (atom 40 and its equivalents): n₀ = 2.7576, χ₀ = -0.2952 eV⁻¹, χ = -0.1169 eV⁻¹, U = 5.171 eV
V (atom 41 and its equivalents): n₀ = 2.7215, χ₀ = -0.3168 eV⁻¹, χ = -0.1193 eV⁻¹, U = 5.228 eV
V (atom 42 and its equivalents): n₀ = 2.7907, χ₀ = -0.2953 eV⁻¹, χ = -0.1151 eV⁻¹, U = 5.299 eV
V (atom 43 and its equivalents): n₀ = 2.7592, χ₀ = -0.2910 eV⁻¹, χ = -0.1163 eV⁻¹, U = 5.165 eV
V (atom 44 and its equivalents): n₀ = 2.7578, χ₀ = -0.2922 eV⁻¹, χ = -0.1168 eV⁻¹, U = 5.137 eV
V (atom 45 and its equivalents): n₀ = 2.7929, χ₀ = -0.2979 eV⁻¹, χ = -0.1155 eV⁻¹, U = 5.302 eV
Ce (atom 48 and its equivalents): n₀ = 1.0817, χ₀ = -0.0125 eV⁻¹, χ = -0.0121 eV⁻¹, U = 2.559 eV
Ce (atom 49 and its equivalents): n₀ = 1.1090, χ₀ = -0.0179 eV⁻¹, χ = -0.0169 eV⁻¹, U = 3.410 eV

Mean energy of the shell's filled levels (eV), polymorph F3, and the U at which r²SCAN+U meets HSE06: U in + (HSE06 − at U in) / (at U in + 1 − at U in)
element  measured from                      HSE06  at U in  at U in + 1  U (eV)
Ce       the mean of the filled F p levels  4.852  1.736    1.255        2.78



Occupation-matrix control in r²SCAN+U, polymorph F3, V with 1 electrons: 5 of 5 starts converged (the shell has 5 high-spin fillings), and the lowest 5 are listed
start            above lowest (eV an ion)  gap (eV)  moments (μB)
↑ xz, ↓ none     0.0000                    2.01      V |m| 0.76 to 0.83 Ce +0.95,+0.89
↑ yz, ↓ none     0.0000                    2.01      V |m| 0.76 to 0.83 Ce +0.95,+0.89
↑ x2-y2, ↓ none  0.0000                    2.01      V |m| 0.76 to 0.83 Ce +0.95,+0.89
↑ z2, ↓ none     0.0000                    2.01      V |m| 0.76 to 0.83 Ce +0.95,+0.89
↑ xy, ↓ none     0.2484                    1.75      V |m| 0.75 to 0.83 Ce +0.95,+0.89

Occupation-matrix control in r²SCAN+U, polymorph F3, Ce with 1 electrons: 11 of 11 starts converged (its two orbital bases give 11 distinct high-spin fillings), and the lowest 10 are listed.

start                above lowest (eV an ion)  gap (eV)  moments (μB)
↑ y3, ↓ none         0.0000                    2.01      V |m| 0.76 to 0.83 Ce +0.95,+0.89
↑ y(3x2-y2), ↓ none  0.0006                    2.01      V |m| 0.76 to 0.83 Ce +0.95,+0.89
↑ x(y2-z2), ↓ none   0.0023                    1.96      V |m| 0.76 to 0.83 Ce +0.95,+0.89
↑ z3, ↓ none         0.0024                    2.01      V |m| 0.76 to 0.83 Ce +0.95,+0.89
↑ x3, ↓ none         0.0025                    2.00      V |m| 0.76 to 0.83 Ce +0.95,+0.89
↑ yz2, ↓ none        0.0047                    1.95      V |m| 0.76 to 0.83 Ce +0.95,+0.89
↑ x(x2-3y2), ↓ none  0.0048                    1.95      V |m| 0.76 to 0.83 Ce +0.95,+0.89
↑ z(x2-y2), ↓ none   0.0155                    2.00      V |m| 0.76 to 0.83 Ce +0.95,+0.89
↑ xyz, ↓ none        0.0425                    2.00      V |m| 0.76 to 0.83 Ce +0.95,+0.89
↑ y(z2-x2), ↓ none   0.0696                    1.59      V |m| 0.76 to 0.83 Ce +0.95,+0.89

U-ramping in r²SCAN+U, polymorph F3
share of U  E (eV)        gap (eV)
0           -76111.6379   0.025
0.1         -76108.69082  0.035
0.2         -76105.82403  0.046
0.4         -76100.29861  0.076
0.6         -76095.04224  0.395
0.8         -76090.03178  1.325
1           -76085.15234  1.997

The routes to the ground state at that U, polymorph F3. Each is named for its start, which the run is free to leave. The fillings tried have the nominal charge's count of electrons, or one within an electron of it. Where none of them beat the state that the search began with, an element's lowest filling is that state's
route                          E (eV)        gap (eV)  moments (μB)
lowest of all                  -76085.16135  2.006     V +0.77,+0.83,+0.77,+0.76,+0.77,+0.77 Ce +0.95,+0.89
each element's lowest filling  -76085.16128  2.006     V +0.77,+0.83,+0.77,+0.76,+0.77,+0.77 Ce +0.95,+0.89
Our code's search              -76085.15822  2.007     V +0.77,-0.83,-0.77,-0.76,+0.76,+0.77 Ce +0.95,-0.89
U-ramping                      -76085.15234  1.997     V +0.77,+0.83,+0.77,+0.76,+0.77,+0.77 Ce +0.95,+0.89

Unlike fillings after relaxation of the cell and atoms in r²SCAN+U+D4, polymorph F3. The spin orders are calculated on filling 2
state      atoms  volume (Å³ an atom)  space group  E (eV)        gap (eV)  moments (μB)
filling 1  50     14.926               P1           -76087.97686  2.719     V +0.77,+0.80,+0.78,+0.77,+0.77,+0.78 Ce +0.95,+0.91
filling 2  50     14.907               P1           -76087.98403  2.732     V +0.77,+0.80,+0.78,+0.77,+0.77,+0.78 Ce +0.95,+0.91
filling 3  50     14.928               P1           -76087.97697  2.722     V +0.77,+0.80,+0.78,+0.77,+0.77,+0.78 Ce +0.95,+0.91

The primitive cell to which the supercells and wavevectors below refer, and its spins, polymorph F3
a =   8.2055   0.1881  -0.0618  (Å; length 8.208)
b =   1.7667   8.2724  -0.2211  (Å; length 8.462)
c =   2.0740   0.8802  10.9978  (Å; length 11.226)
element  fractional position   moment (μB)
V        0.8800 0.5080 0.1644  +0.77
V        0.8406 0.6372 0.8473  +0.80
V        0.4883 0.8781 0.4824  +0.78
V        0.4467 0.4612 0.6088  +0.77
V        0.4027 0.5596 0.2900  +0.77
V        0.8341 0.9579 0.0672  +0.78
Ce       0.9406 0.5712 0.5297  +0.95
Ce       0.3016 0.6784 0.9380  +0.91

Collinear spin orders in r²SCAN+U, polymorph F3, with the occupation matrices held (which in tests changed such energies by up to about a third): the lowest 14 of 38, each against parallel spins in its own supercell (rows of the matrix on the primitive cell)
supercell    spins             above parallel (meV a primitive cell)  gap (eV)
100/011/002  udddduddduuuuduu  -3.704                                 2.73
100/010/001  uuddduuu          -3.343                                 2.74
100/010/001  uuddduud          -2.921                                 2.74
100/011/002  udddduudduuuuddu  -2.755                                 2.74
100/010/001  uddddddu          -2.626                                 2.74
100/020/001  uudddududduuudud  -2.331                                 2.74
100/010/001  uudddudd          -1.918                                 2.74
100/020/001  uudddudddduuuduu  -1.914                                 2.74
100/010/001  uudddduu          -1.796                                 2.74
100/010/001  uddudddd          -1.537                                 2.74
100/011/002  uududduddduduudu  -1.313                                 2.74
100/010/001  uddudddu          -1.243                                 2.74
100/011/002  dduduuuduudddddu  -1.197                                 2.74
100/010/001  uuuudduu          -1.019                                 2.74

The order that is called the lowest from here on, polymorph F3
udddduddduuuuduu in 100/011/002

Our DFT code, HSE06, polymorph F3, the lowest order, run in supercell 100/011/002
Crystal: 100 atoms, lattice volume = 1490.677 Å³
Magnetization: 0.0000 μB (412.0000 up, 412.0000 down)
Absolute magnetization: 17.8135 μB (∫|ρ↑−ρ↓|, with the PAW one-centre terms)
E sigma→0 (E₀):  -151931.139274 eV

Our DFT code, HSE06, polymorph F3, a rival (uuddduuu in 100/010/001), run in supercell 100/011/002
Crystal: 100 atoms, lattice volume = 1490.677 Å³
Magnetization: 4.0000 μB (414.0000 up, 410.0000 down)
Absolute magnetization: 17.8095 μB (∫|ρ↑−ρ↓|, with the PAW one-centre terms)
E sigma→0 (E₀):  -151931.138780 eV

That rival above the lowest order, polymorph F3. It is the closest among the orders that fit one supercell with the lowest, kept their moments before the hybrid and differ from it in the fitted pairs' alignments. The hybrid's difference is rounded to a hundredth of a meV
functional  meV a primitive cell
r²SCAN+U    0.362
HSE06       0.250

No Monte Carlo for polymorph F3, as the fit doesn't determine the couplings: it misses an order that is left out by over two fifths of the rms energy
range of the orders' energies, a spin, over k_B (K): 10.9

The lowest order after its own relaxation in r²SCAN+U+D4, polymorph F3. A supercell has its own k-mesh, so this energy doesn't compare with the primitive cell's
state         atoms  volume (Å³ an atom)  space group  E (eV)        gap (eV)  moments (μB)
lowest order  100    14.907               P1           -152175.9756  2.735     V |m| 0.77 to 0.80 Ce -0.95,-0.91,+0.95,+0.91



Our DFT code, the run with spin–orbit coupling, polymorph F3. Fully relativistic potentials give this energy a zero of its own.
r²SCAN+U gives a shell that isn't half full too little orbital moment, in an f shell by several times, so its orbital and total moments here are unreliable
Magnetization: |M| = 0.0000 μB,  M = (-0.0000, +0.0000, -0.0000) μB
E sigma→0 (E₀):  -152055.905136 eV
--- Hubbard shell moments (per corrected site; Tr N in electrons; μ in μ_B) ---
  shell 0 (V): Tr N=2.7496  μ_S=(+1.0313, +0.0001, -0.0000)  μ_L=(-0.0205, -0.0056, +0.0004)  μ=(+1.0108, -0.0055, +0.0003)
  shell 1 (V): Tr N=2.7454  μ_S=(-1.0261, -0.0000, -0.0000)  μ_L=(+0.0197, -0.0026, +0.0006)  μ=(-1.0064, -0.0026, +0.0006)
  shell 2 (V): Tr N=2.7773  μ_S=(-1.0443, +0.0001, -0.0000)  μ_L=(+0.0177, -0.0076, +0.0015)  μ=(-1.0266, -0.0075, +0.0015)
  shell 3 (V): Tr N=2.7470  μ_S=(-1.0305, -0.0000, -0.0000)  μ_L=(+0.0233, +0.0032, -0.0002)  μ=(-1.0072, +0.0032, -0.0002)
  shell 4 (V): Tr N=2.7483  μ_S=(-1.0259, +0.0001, +0.0001)  μ_L=(+0.0220, -0.0006, -0.0033)  μ=(-1.0039, -0.0006, -0.0032)
  (the other shells' lines are left out)

Our DFT code, high-frequency dielectric tensor by linear response in HSE06, polymorph F3, and the hybrid's share of exact exchange
  2.304   -0.015   -0.010
 -0.015    2.200    0.007
 -0.010    0.007    2.272
3 / trace = 3 / 6.776 = 0.443
Our DFT code warned that the k-mesh looks too coarse for this response.

On the structure relaxed in r2SCAN+EpsX+D4, polymorph F3 (100 atoms, P1, 14.357 Å³ an atom). The gaps are between the points of a coarse k-mesh, and so are upper limits
method and order                E (eV)         gap (eV)  net moment (μB)  moments (μB)
r2SCAN+EpsX+D4, lowest order    -152133.0778   5.043     0.0              V |m| 0.74 to 0.77 Ce -0.96,-0.91,+0.96,+0.91
r2SCAN+EpsX+D4, parallel spins  -152133.06727  5.042     16.0             V |m| 0.74 to 0.77 Ce +0.96,+0.91,+0.96,+0.91
HSE06+D4, lowest order          -151939.44025  1.161     0.0              V |m| 0.71 to 0.75 Ce -0.95,-0.89,+0.95,+0.89

The lowest order's own cell after that relaxation, and its moments over 0.3 μB, polymorph F3
a =  -8.0984  -0.1860   0.0589  (Å; length 8.101)
b =  -0.3059   7.2987 -11.0732  (Å; length 13.266)
c =  -3.7935  -9.0526 -10.6478  (Å; length 14.482)
element  fractional position   moment (μB)
V        0.1202 0.6727 0.1626  +0.74
V        0.1598 0.3956 0.7569  -0.77
V        0.5113 0.6973 0.8207  -0.74
V        0.5524 0.4259 0.9649  -0.73
V        0.5956 0.6342 0.0753  -0.74
V        0.1658 0.9459 0.9878  +0.74
Ce       0.0581 0.5199 0.9502  -0.96
Ce       0.6980 0.3700 0.6916  -0.91
V        0.1202 0.1727 0.6626  -0.74
V        0.1598 0.8955 0.2569  +0.77
V        0.5113 0.1973 0.3207  +0.74
V        0.5524 0.9259 0.4649  +0.73
V        0.5956 0.1342 0.5753  +0.74
V        0.1658 0.4459 0.4878  -0.74
Ce       0.0581 0.0199 0.4501  +0.96
Ce       0.6980 0.8700 0.1916  +0.91

### Limits

An order is the lowest only among the collinear ones that were tried, and on the one state of the open shells that they started from. Any temperature is for classical spins with fitted couplings. For an open f shell that isn't half filled, those leave out the shell's large anisotropy, and the temperature is no prediction.

## Thermal conductivity of the lattice of polymorph F3

The phonons here are calculated in the learned interatomic potential that was used for the structure search.

Phonons carry heat in two ways. Each mode travels as a particle until it is scattered, which gives κ = Σ c·v·v·τ/V from its heat capacity c, group velocity v and lifetime τ. Where branches lie closer together than their widths, heat also passes between them like a wave. That second part, the coherence, comes from the terms of the Green–Kubo formula that join two different branches at one wave vector, each weighted by a Lorentzian of their difference in frequency with the sum of their widths. It is negligible in simple crystals, but its share grows with temperature, and it can dominate in large or soft cells. Both need the modes' widths, and so the cubic part of the energy.

Polymorph F3's values are those of ordering F3-1 (P1, 50 atoms) alone. It stands for 100% of the weight at 300 K, which is its own and that of any other orderings that weren't calculated and are assigned to it. It is periodic, so disorder among the sites isn't included.

### Polymorph F3

The structure (50 atoms in the primitive cell) is at rest in the potential, and its harmonic constants come from a supercell of 2850 atoms.

#### How anharmonic it is

Six supercells were drawn at each temperature from the harmonic phonons' own distribution of displacements, with zero-point motion and without modes under 0.3 THz. The measure is the rms of the force that the harmonic constants miss, over the rms of the whole force. The test's supercell is smaller than the phonons', and has harmonic constants of its own. Perturbation theory is taken here to be rough where that passes 0.4.

| T (K) | All atoms | F | V | Sb | Ce |
| --- | --- | --- | --- | --- | --- |
| 100 | 0.255 | 0.283 | 0.225 | 0.215 | 0.223 |
| 300 | 0.434 | 0.492 | 0.321 | 0.357 | 0.431 |
| 600 | 0.601 | 0.654 | 0.485 | 0.530 | 0.492 |

#### Third-order force constants

Each atom of the primitive cell was moved by ±0.03 Å along each axis, together with each atom within 5.25 Å of it, in a supercell of 150 atoms. That took 79,200 supercells. From the force F on a third atom, Φ = −[F(+,+) − F(+,−) − F(−,+) + F(−,−)]/(4h²), where h is the step. The constants were kept for the 47,660 ordered sets of three atoms, the first in the primitive cell, that all lie within that range of one another. They should not depend on the order of the three, and averaging over the orders changed them by 0.39%. They should also sum to zero over any one atom, since moving the whole crystal costs nothing. The cut-off breaks that rule slightly, and restoring it changed them by 1.88%.

#### Widths

A mode decays into two others, or merges with one, at a rate given by the golden rule, and its width is that rate over 2π. The sum runs over a mesh of 75 wave vectors, of which 38 are distinct, with tetrahedra for the conservation of energy. Natural isotopes add a width that doesn't depend on temperature. Widths here are full widths in THz, and a lifetime is τ = 1/(2π × width). These are the optical modes at Γ. The rule fails for a mode that is wider than its frequency, and overstates the isotopes' width in a flat branch. No separate long-range electric term is added to the phonons, so the splitting of longitudinal from transverse optical modes is missing at Γ and rough near it.

| Mode | THz | Width at 100 K | 300 K | 600 K | From isotopes | Lifetime at 300 K (ps) |
| --- | --- | --- | --- | --- | --- | --- |
| 4 | 0.62 | 0.0859 | 0.2706 | 0.5447 | 0.0000 | 0.588 |
| 5 | 1.18 | 0.0451 | 0.1533 | 0.3116 | 0.0000 | 1.04 |
| 6 | 1.29 | 0.0396 | 0.1301 | 0.2631 | 0.0000 | 1.22 |
| 7 | 1.58 | 0.0691 | 0.2184 | 0.4397 | 0.0000 | 0.729 |
| 8 | 1.62 | 0.0644 | 0.2059 | 0.4153 | 0.0000 | 0.773 |
| 9 | 1.66 | 0.1130 | 0.3749 | 0.7596 | 0.0000 | 0.425 |
| 10 | 1.72 | 0.0632 | 0.2038 | 0.4119 | 0.0000 | 0.781 |
| 11 | 1.92 | 0.1196 | 0.3949 | 0.8008 | 0.0000 | 0.403 |
| 12 | 1.94 | 0.0868 | 0.2944 | 0.5986 | 0.0000 | 0.540 |
| 13 | 2.14 | 0.0810 | 0.2688 | 0.5450 | 0.0000 | 0.592 |
| 14 | 2.19 | 0.1059 | 0.3631 | 0.7403 | 0.0000 | 0.438 |
| 15 | 2.34 | 0.1071 | 0.3655 | 0.7439 | 0.0000 | 0.435 |
| 16 | 2.45 | 0.0749 | 0.2479 | 0.5026 | 0.0000 | 0.642 |
| 17 | 2.51 | 0.0875 | 0.2946 | 0.5986 | 0.0000 | 0.540 |
| 18 | 2.60 | 0.1327 | 0.4352 | 0.8825 | 0.0000 | 0.366 |
| 19 | 2.63 | 0.1166 | 0.3929 | 0.7994 | 0.0000 | 0.405 |
| 20 | 2.66 | 0.0732 | 0.2406 | 0.4875 | 0.0000 | 0.661 |
| 21 | 2.79 | 0.0725 | 0.2441 | 0.4965 | 0.0000 | 0.652 |
| 22 | 2.84 | 0.0782 | 0.2672 | 0.5446 | 0.0000 | 0.596 |
| 23 | 2.95 | 0.0866 | 0.2880 | 0.5846 | 0.0000 | 0.553 |
| 24 | 3.03 | 0.1231 | 0.4091 | 0.8317 | 0.0000 | 0.389 |
| 25 | 3.15 | 0.0854 | 0.2847 | 0.5784 | 0.0000 | 0.559 |
| 26 | 3.23 | 0.0810 | 0.2782 | 0.5679 | 0.0000 | 0.572 |
| 27 | 3.43 | 0.0881 | 0.2959 | 0.6028 | 0.0000 | 0.538 |
| 28 | 3.52 | 0.0817 | 0.2825 | 0.5784 | 0.0000 | 0.563 |
| 29 | 3.60 | 0.1254 | 0.4173 | 0.8488 | 0.0000 | 0.381 |
| 30 | 3.71 | 0.1515 | 0.4993 | 1.0132 | 0.0000 | 0.319 |
| 31 | 3.77 | 0.1588 | 0.5145 | 1.0425 | 0.0001 | 0.309 |
| 32 | 3.85 | 0.2541 | 0.8402 | 1.7084 | 0.0000 | 0.189 |
| 33 | 4.04 | 0.0884 | 0.2970 | 0.6066 | 0.0000 | 0.536 |
| 34 | 4.10 | 0.1064 | 0.3622 | 0.7396 | 0.0000 | 0.439 |
| 35 | 4.22 | 0.0821 | 0.2703 | 0.5500 | 0.0000 | 0.589 |
| 36 | 4.28 | 0.1292 | 0.4167 | 0.8454 | 0.0000 | 0.382 |
| 37 | 4.35 | 0.1313 | 0.4231 | 0.8592 | 0.0000 | 0.376 |
| 38 | 4.42 | 0.1177 | 0.3984 | 0.8144 | 0.0000 | 0.399 |
| 39 | 4.54 | 0.1456 | 0.4777 | 0.9735 | 0.0000 | 0.333 |
| 40 | 4.69 | 0.0977 | 0.3375 | 0.6924 | 0.0000 | 0.472 |
| 41 | 4.75 | 0.1058 | 0.3558 | 0.7279 | 0.0000 | 0.447 |
| 42 | 4.84 | 0.0806 | 0.2697 | 0.5507 | 0.0000 | 0.590 |
| 43 | 4.90 | 0.1095 | 0.3675 | 0.7511 | 0.0000 | 0.433 |
| 44 | 4.97 | 0.0993 | 0.3305 | 0.6748 | 0.0000 | 0.482 |
| 45 | 5.04 | 0.5270 | 1.6707 | 3.3778 | 0.0000 | 0.0953 |
| 46 | 5.06 | 0.1436 | 0.4659 | 0.9475 | 0.0000 | 0.342 |
| 47 | 5.16 | 0.1986 | 0.6218 | 1.2550 | 0.0000 | 0.256 |
| 48 | 5.33 | 0.1048 | 0.3391 | 0.6904 | 0.0000 | 0.469 |
| 49 | 5.38 | 0.1257 | 0.4011 | 0.8132 | 0.0000 | 0.397 |
| 50 | 5.40 | 0.2096 | 0.6755 | 1.3720 | 0.0000 | 0.236 |
| 51 | 5.49 | 0.1154 | 0.3731 | 0.7590 | 0.0000 | 0.427 |
| 52 | 5.54 | 0.0983 | 0.3203 | 0.6533 | 0.0000 | 0.497 |
| 53 | 5.71 | 0.1120 | 0.3672 | 0.7476 | 0.0000 | 0.433 |
| 54 | 5.76 | 0.1251 | 0.3969 | 0.8072 | 0.0000 | 0.401 |
| 55 | 5.85 | 0.2147 | 0.6866 | 1.3951 | 0.0000 | 0.232 |
| 56 | 5.94 | 0.1589 | 0.5109 | 1.0403 | 0.0000 | 0.312 |
| 57 | 6.00 | 0.1444 | 0.4489 | 0.9075 | 0.0000 | 0.355 |
| 58 | 6.05 | 0.1440 | 0.4717 | 0.9626 | 0.0000 | 0.337 |
| 59 | 6.18 | 0.1167 | 0.3776 | 0.7692 | 0.0000 | 0.422 |
| 60 | 6.25 | 0.2451 | 0.7493 | 1.5126 | 0.0000 | 0.212 |
| 61 | 6.35 | 0.1769 | 0.5440 | 1.0991 | 0.0000 | 0.293 |
| 62 | 6.39 | 0.1027 | 0.3274 | 0.6652 | 0.0000 | 0.486 |
| 63 | 6.57 | 0.1480 | 0.4430 | 0.8927 | 0.0000 | 0.359 |
| 64 | 6.60 | 0.1315 | 0.4209 | 0.8589 | 0.0000 | 0.378 |
| 65 | 6.69 | 0.1114 | 0.3442 | 0.6979 | 0.0000 | 0.462 |
| 66 | 6.86 | 0.1265 | 0.3925 | 0.7958 | 0.0000 | 0.406 |
| 67 | 6.94 | 0.1040 | 0.3271 | 0.6661 | 0.0000 | 0.487 |
| 68 | 6.99 | 0.1113 | 0.3402 | 0.6901 | 0.0000 | 0.468 |
| 69 | 7.06 | 0.1015 | 0.3154 | 0.6415 | 0.0000 | 0.505 |
| 70 | 7.14 | 0.1056 | 0.3226 | 0.6549 | 0.0000 | 0.493 |
| 71 | 7.28 | 0.1212 | 0.3869 | 0.7907 | 0.0000 | 0.411 |
| 72 | 7.31 | 0.0879 | 0.2650 | 0.5366 | 0.0000 | 0.600 |
| 73 | 7.55 | 0.5018 | 1.4629 | 2.9396 | 0.0000 | 0.109 |
| 74 | 7.66 | 0.1466 | 0.4401 | 0.8878 | 0.0001 | 0.362 |
| 75 | 7.76 | 0.1078 | 0.3464 | 0.7112 | 0.0002 | 0.459 |
| 76 | 7.88 | 0.1401 | 0.4099 | 0.8282 | 0.0001 | 0.388 |
| 77 | 7.98 | 0.1245 | 0.3749 | 0.7587 | 0.0001 | 0.424 |
| 78 | 8.06 | 0.1220 | 0.3663 | 0.7421 | 0.0000 | 0.434 |
| 79 | 8.16 | 0.1034 | 0.3004 | 0.6045 | 0.0002 | 0.529 |
| 80 | 8.21 | 0.1156 | 0.3275 | 0.6572 | 0.0001 | 0.486 |
| 81 | 8.25 | 0.1034 | 0.3094 | 0.6265 | 0.0002 | 0.514 |
| 82 | 8.37 | 0.1513 | 0.4616 | 0.9361 | 0.0001 | 0.345 |
| 83 | 8.43 | 0.1546 | 0.4573 | 0.9216 | 0.0000 | 0.348 |
| 84 | 8.48 | 0.1201 | 0.3480 | 0.7008 | 0.0001 | 0.457 |
| 85 | 8.50 | 0.1316 | 0.3684 | 0.7373 | 0.0002 | 0.432 |
| 86 | 8.64 | 0.1054 | 0.3097 | 0.6264 | 0.0000 | 0.514 |
| 87 | 8.69 | 0.1101 | 0.3122 | 0.6285 | 0.0001 | 0.510 |
| 88 | 8.75 | 0.1274 | 0.3711 | 0.7486 | 0.0001 | 0.429 |
| 89 | 8.87 | 0.1681 | 0.4768 | 0.9552 | 0.0000 | 0.334 |
| 90 | 8.93 | 0.1210 | 0.3513 | 0.7100 | 0.0000 | 0.453 |
| 91 | 8.99 | 0.1162 | 0.3463 | 0.7020 | 0.0001 | 0.459 |
| 92 | 9.13 | 0.1176 | 0.3459 | 0.7000 | 0.0000 | 0.460 |
| 93 | 9.18 | 0.1186 | 0.3439 | 0.6958 | 0.0000 | 0.463 |
| 94 | 9.25 | 0.1266 | 0.3533 | 0.7097 | 0.0000 | 0.450 |
| 95 | 9.37 | 0.2619 | 0.7273 | 1.4565 | 0.0002 | 0.219 |
| 96 | 9.52 | 0.1507 | 0.4181 | 0.8399 | 0.0000 | 0.381 |
| 97 | 9.56 | 0.1720 | 0.5136 | 1.0399 | 0.0001 | 0.310 |
| 98 | 9.79 | 0.1325 | 0.3706 | 0.7447 | 0.0000 | 0.429 |
| 99 | 10.02 | 0.1727 | 0.5039 | 1.0222 | 0.0001 | 0.316 |
| 100 | 10.17 | 0.2025 | 0.5592 | 1.1214 | 0.0000 | 0.285 |
| 101 | 10.24 | 0.1534 | 0.4153 | 0.8329 | 0.0001 | 0.383 |
| 102 | 10.40 | 0.1531 | 0.3976 | 0.7904 | 0.0000 | 0.400 |
| 103 | 10.53 | 0.1566 | 0.4169 | 0.8332 | 0.0000 | 0.382 |
| 104 | 10.67 | 0.2089 | 0.5507 | 1.0971 | 0.0000 | 0.289 |
| 105 | 10.80 | 0.3088 | 0.9113 | 1.8455 | 0.0000 | 0.175 |
| 106 | 10.92 | 0.1800 | 0.5241 | 1.0613 | 0.0000 | 0.304 |
| 107 | 11.10 | 0.1380 | 0.3751 | 0.7543 | 0.0002 | 0.424 |
| 108 | 11.34 | 0.1878 | 0.5089 | 1.0200 | 0.0003 | 0.313 |
| 109 | 11.62 | 0.2636 | 0.7239 | 1.4505 | 0.0000 | 0.220 |
| 110 | 12.01 | 0.2593 | 0.6869 | 1.3742 | 0.0000 | 0.232 |
| 111 | 12.95 | 1.0212 | 2.4477 | 4.7916 | 0.0000 | 0.0650 |
| 112 | 13.42 | 0.3755 | 0.9422 | 1.8702 | 0.0000 | 0.169 |
| 113 | 13.66 | 0.4353 | 1.0613 | 2.0834 | 0.0000 | 0.150 |
| 114 | 13.89 | 0.6190 | 1.4978 | 2.9418 | 0.0000 | 0.106 |
| 115 | 14.60 | 0.4186 | 1.1247 | 2.2471 | 0.0000 | 0.141 |
| 116 | 14.90 | 0.2372 | 0.5535 | 1.0832 | 0.0000 | 0.288 |
| 117 | 15.02 | 0.3567 | 0.8321 | 1.6271 | 0.0000 | 0.191 |
| 118 | 15.33 | 0.1967 | 0.5257 | 1.0602 | 0.0000 | 0.303 |
| 119 | 15.46 | 0.3541 | 0.7892 | 1.5297 | 0.0001 | 0.202 |
| 120 | 15.98 | 0.2797 | 0.6620 | 1.2969 | 0.0000 | 0.240 |
| 121 | 16.08 | 0.3046 | 0.6999 | 1.3625 | 0.0000 | 0.227 |
| 122 | 16.26 | 0.2471 | 0.5734 | 1.1173 | 0.0000 | 0.278 |
| 123 | 16.53 | 0.1233 | 0.2618 | 0.5007 | 0.0000 | 0.608 |
| 124 | 16.60 | 0.1563 | 0.3678 | 0.7218 | 0.0000 | 0.433 |
| 125 | 16.95 | 0.2766 | 0.6110 | 1.1746 | 0.0000 | 0.260 |
| 126 | 17.21 | 0.1487 | 0.3352 | 0.6482 | 0.0001 | 0.475 |
| 127 | 17.49 | 0.2836 | 0.5929 | 1.1279 | 0.0001 | 0.268 |
| 128 | 17.68 | 0.3065 | 0.6203 | 1.1750 | 0.0000 | 0.257 |
| 129 | 18.00 | 0.3694 | 0.7229 | 1.3540 | 0.0000 | 0.220 |
| 130 | 18.26 | 0.1272 | 0.2750 | 0.5259 | 0.0012 | 0.576 |
| 131 | 18.32 | 0.1238 | 0.2667 | 0.5097 | 0.0002 | 0.596 |
| 132 | 18.77 | 0.1249 | 0.2757 | 0.5293 | 0.0012 | 0.575 |
| 133 | 18.94 | 0.2321 | 0.4896 | 0.9313 | 0.0000 | 0.325 |
| 134 | 19.24 | 0.3130 | 0.5996 | 1.1139 | 0.0000 | 0.265 |
| 135 | 19.83 | 0.3618 | 0.6657 | 1.2249 | 0.0000 | 0.239 |
| 136 | 20.10 | 0.2365 | 0.4584 | 0.8526 | 0.0000 | 0.347 |
| 137 | 20.13 | 0.2409 | 0.4660 | 0.8682 | 0.0000 | 0.342 |
| 138 | 20.42 | 0.0818 | 0.1810 | 0.3463 | 0.0002 | 0.879 |
| 139 | 20.81 | 0.1481 | 0.3526 | 0.6823 | 0.0001 | 0.451 |
| 140 | 20.98 | 0.0227 | 0.0516 | 0.0990 | 0.0012 | 3.02 |
| 141 | 21.19 | 0.0364 | 0.0860 | 0.1659 | 0.0025 | 1.80 |
| 142 | 22.32 | 0.0825 | 0.2185 | 0.4300 | 0.0456 | 0.603 |
| 143 | 22.51 | 0.1007 | 0.2115 | 0.3996 | 0.0000 | 0.752 |
| 144 | 22.77 | 0.1327 | 0.3146 | 0.6075 | 0.0020 | 0.503 |
| 145 | 23.04 | 0.1218 | 0.2688 | 0.5109 | 0.0003 | 0.591 |
| 146 | 23.21 | 0.1504 | 0.2761 | 0.5048 | 0.0000 | 0.576 |
| 147 | 24.02 | 0.1060 | 0.1843 | 0.3308 | 0.0000 | 0.863 |
| 148 | 24.14 | 0.1474 | 0.2785 | 0.5102 | 0.0001 | 0.571 |
| 149 | 24.77 | 0.0962 | 0.1717 | 0.3100 | 0.0002 | 0.926 |
| 150 | 25.12 | 0.0730 | 0.1237 | 0.2194 | 0.0003 | 1.28 |

Over the whole mesh at 300 K, with the branches numbered by frequency and the means weighted by heat capacity:

| Branch | Mean THz | Heat capacity (kJ/(m³ K)) | Mean speed (km/s) | Mean width (THz) | Particle conductivity (mW/(m K)) |
| --- | --- | --- | --- | --- | --- |
| 1 | 0.48 | 19.1 | 0.583 | 0.2254 | 3.5 |
| 2 | 0.85 | 19.1 | 1.027 | 0.3011 | 11.9 |
| 3 | 1.02 | 19.1 | 0.924 | 0.1996 | 7.8 |
| 4 | 1.18 | 19.4 | 0.774 | 0.2065 | 5.2 |
| 5 | 1.33 | 19.3 | 0.653 | 0.2120 | 3.1 |
| 6 | 1.45 | 19.3 | 0.644 | 0.2384 | 2.5 |
| 7 | 1.55 | 19.3 | 0.500 | 0.2281 | 1.5 |
| 8 | 1.65 | 19.3 | 0.443 | 0.2566 | 1.0 |
| 9 | 1.75 | 19.3 | 0.469 | 0.2834 | 1.0 |
| 10 | 1.86 | 19.3 | 0.471 | 0.2972 | 1.0 |
| 11 | 1.97 | 19.3 | 0.431 | 0.2748 | 0.9 |
| 12 | 2.09 | 19.2 | 0.444 | 0.3135 | 0.9 |
| 13 | 2.20 | 19.2 | 0.451 | 0.3489 | 0.7 |
| 14 | 2.29 | 19.2 | 0.405 | 0.3123 | 0.7 |
| 15 | 2.38 | 19.2 | 0.446 | 0.3247 | 0.7 |
| 16 | 2.47 | 19.2 | 0.386 | 0.3006 | 0.7 |
| 17 | 2.56 | 19.1 | 0.391 | 0.3146 | 0.7 |
| 18 | 2.63 | 19.1 | 0.366 | 0.3183 | 0.5 |
| 19 | 2.70 | 19.1 | 0.309 | 0.3160 | 0.4 |
| 20 | 2.81 | 19.1 | 0.381 | 0.3316 | 0.6 |
| 21 | 2.87 | 19.1 | 0.397 | 0.3005 | 0.7 |
| 22 | 2.95 | 19.1 | 0.298 | 0.3079 | 0.4 |
| 23 | 3.05 | 19.0 | 0.349 | 0.3048 | 0.5 |
| 24 | 3.12 | 19.0 | 0.330 | 0.3135 | 0.4 |
| 25 | 3.20 | 19.0 | 0.373 | 0.3086 | 0.5 |
| 26 | 3.30 | 19.0 | 0.413 | 0.3084 | 0.6 |
| 27 | 3.43 | 18.9 | 0.405 | 0.3152 | 0.6 |
| 28 | 3.54 | 18.9 | 0.396 | 0.3869 | 0.5 |
| 29 | 3.65 | 18.9 | 0.372 | 0.3695 | 0.5 |
| 30 | 3.77 | 18.8 | 0.341 | 0.3844 | 0.4 |
| 31 | 3.85 | 18.8 | 0.317 | 0.4555 | 0.3 |
| 32 | 3.96 | 18.8 | 0.301 | 0.4044 | 0.3 |
| 33 | 4.07 | 18.7 | 0.361 | 0.4103 | 0.4 |
| 34 | 4.15 | 18.7 | 0.309 | 0.4551 | 0.3 |
| 35 | 4.23 | 18.7 | 0.267 | 0.3691 | 0.2 |
| 36 | 4.32 | 18.7 | 0.250 | 0.4909 | 0.2 |
| 37 | 4.41 | 18.6 | 0.322 | 0.5409 | 0.3 |
| 38 | 4.48 | 18.6 | 0.294 | 0.4905 | 0.2 |
| 39 | 4.57 | 18.6 | 0.354 | 0.4946 | 0.3 |
| 40 | 4.66 | 18.5 | 0.308 | 0.4548 | 0.3 |
| 41 | 4.74 | 18.5 | 0.280 | 0.4076 | 0.2 |
| 42 | 4.81 | 18.5 | 0.249 | 0.3948 | 0.2 |
| 43 | 4.88 | 18.5 | 0.202 | 0.4023 | 0.1 |
| 44 | 4.95 | 18.4 | 0.236 | 0.4110 | 0.2 |
| 45 | 5.04 | 18.4 | 0.222 | 0.5147 | 0.1 |
| 46 | 5.12 | 18.4 | 0.224 | 0.5054 | 0.1 |
| 47 | 5.19 | 18.3 | 0.192 | 0.4972 | 0.1 |
| 48 | 5.27 | 18.3 | 0.233 | 0.4737 | 0.1 |
| 49 | 5.35 | 18.3 | 0.212 | 0.5947 | 0.1 |
| 50 | 5.42 | 18.2 | 0.283 | 0.6255 | 0.1 |
| 51 | 5.53 | 18.2 | 0.260 | 0.5469 | 0.1 |
| 52 | 5.61 | 18.2 | 0.267 | 0.5108 | 0.2 |
| 53 | 5.71 | 18.1 | 0.240 | 0.5258 | 0.1 |
| 54 | 5.79 | 18.1 | 0.226 | 0.4737 | 0.1 |
| 55 | 5.87 | 18.0 | 0.250 | 0.5498 | 0.1 |
| 56 | 5.94 | 18.0 | 0.217 | 0.5051 | 0.1 |
| 57 | 6.01 | 18.0 | 0.237 | 0.4723 | 0.1 |
| 58 | 6.08 | 17.9 | 0.222 | 0.4896 | 0.1 |
| 59 | 6.16 | 17.9 | 0.230 | 0.4549 | 0.1 |
| 60 | 6.23 | 17.9 | 0.294 | 0.4337 | 0.2 |
| 61 | 6.31 | 17.8 | 0.245 | 0.4873 | 0.2 |
| 62 | 6.38 | 17.8 | 0.212 | 0.4874 | 0.1 |
| 63 | 6.49 | 17.8 | 0.282 | 0.4604 | 0.2 |
| 64 | 6.60 | 17.7 | 0.359 | 0.4728 | 0.3 |
| 65 | 6.73 | 17.6 | 0.195 | 0.4144 | 0.1 |
| 66 | 6.80 | 17.6 | 0.272 | 0.4307 | 0.3 |
| 67 | 6.89 | 17.6 | 0.207 | 0.4208 | 0.1 |
| 68 | 6.99 | 17.5 | 0.213 | 0.3746 | 0.1 |
| 69 | 7.07 | 17.5 | 0.189 | 0.3660 | 0.1 |
| 70 | 7.17 | 17.4 | 0.219 | 0.3290 | 0.1 |
| 71 | 7.28 | 17.4 | 0.126 | 0.4642 | 0.0 |
| 72 | 7.36 | 17.3 | 0.135 | 0.3883 | 0.0 |
| 73 | 7.55 | 17.2 | 0.197 | 0.8183 | 0.1 |
| 74 | 7.66 | 17.2 | 0.256 | 0.5720 | 0.1 |
| 75 | 7.78 | 17.1 | 0.240 | 0.3801 | 0.2 |
| 76 | 7.90 | 17.0 | 0.242 | 0.3510 | 0.2 |
| 77 | 7.99 | 17.0 | 0.212 | 0.3341 | 0.2 |
| 78 | 8.09 | 16.9 | 0.188 | 0.3607 | 0.1 |
| 79 | 8.17 | 16.9 | 0.190 | 0.3041 | 0.1 |
| 80 | 8.24 | 16.8 | 0.206 | 0.3065 | 0.1 |
| 81 | 8.30 | 16.8 | 0.219 | 0.3183 | 0.2 |
| 82 | 8.37 | 16.8 | 0.232 | 0.3383 | 0.2 |
| 83 | 8.44 | 16.7 | 0.197 | 0.3358 | 0.1 |
| 84 | 8.51 | 16.7 | 0.228 | 0.3772 | 0.2 |
| 85 | 8.59 | 16.6 | 0.237 | 0.3756 | 0.2 |
| 86 | 8.68 | 16.6 | 0.243 | 0.3996 | 0.2 |
| 87 | 8.74 | 16.5 | 0.287 | 0.3604 | 0.3 |
| 88 | 8.84 | 16.5 | 0.174 | 0.3534 | 0.1 |
| 89 | 8.90 | 16.4 | 0.246 | 0.3646 | 0.2 |
| 90 | 8.98 | 16.4 | 0.250 | 0.3555 | 0.2 |
| 91 | 9.06 | 16.3 | 0.217 | 0.3536 | 0.1 |
| 92 | 9.16 | 16.3 | 0.177 | 0.3653 | 0.1 |
| 93 | 9.24 | 16.2 | 0.170 | 0.3909 | 0.1 |
| 94 | 9.29 | 16.2 | 0.180 | 0.4358 | 0.1 |
| 95 | 9.38 | 16.1 | 0.194 | 0.5264 | 0.1 |
| 96 | 9.50 | 16.1 | 0.266 | 0.5532 | 0.1 |
| 97 | 9.60 | 16.0 | 0.199 | 0.4658 | 0.1 |
| 98 | 9.77 | 15.9 | 0.204 | 0.4388 | 0.1 |
| 99 | 9.93 | 15.8 | 0.421 | 0.4546 | 0.4 |
| 100 | 10.11 | 15.7 | 0.288 | 0.4542 | 0.2 |
| 101 | 10.26 | 15.6 | 0.190 | 0.4160 | 0.1 |
| 102 | 10.38 | 15.5 | 0.125 | 0.4841 | 0.0 |
| 103 | 10.45 | 15.5 | 0.202 | 0.5037 | 0.1 |
| 104 | 10.64 | 15.3 | 0.195 | 0.6013 | 0.1 |
| 105 | 10.81 | 15.2 | 0.121 | 0.9228 | 0.0 |
| 106 | 10.97 | 15.1 | 0.094 | 0.5069 | 0.0 |
| 107 | 11.09 | 15.0 | 0.133 | 0.4360 | 0.0 |
| 108 | 11.34 | 14.9 | 0.118 | 0.6091 | 0.0 |
| 109 | 11.66 | 14.6 | 0.320 | 0.6368 | 0.2 |
| 110 | 12.05 | 14.4 | 0.074 | 0.5697 | 0.0 |
| 111 | 12.82 | 13.8 | 0.301 | 2.2010 | 0.0 |
| 112 | 13.45 | 13.4 | 0.145 | 0.9653 | 0.0 |
| 113 | 13.65 | 13.2 | 0.290 | 1.3904 | 0.1 |
| 114 | 14.01 | 13.0 | 0.350 | 1.0085 | 0.1 |
| 115 | 14.51 | 12.6 | 0.329 | 1.1199 | 0.1 |
| 116 | 14.94 | 12.3 | 0.157 | 0.5989 | 0.0 |
| 117 | 15.08 | 12.2 | 0.363 | 0.7811 | 0.1 |
| 118 | 15.42 | 12.0 | 0.240 | 0.6528 | 0.1 |
| 119 | 15.57 | 11.9 | 0.385 | 0.5435 | 0.2 |
| 120 | 15.93 | 11.6 | 0.218 | 0.6509 | 0.1 |
| 121 | 16.23 | 11.4 | 0.499 | 0.5335 | 0.3 |
| 122 | 16.40 | 11.3 | 0.515 | 0.4793 | 0.4 |
| 123 | 16.62 | 11.1 | 0.374 | 0.5124 | 0.2 |
| 124 | 16.77 | 11.0 | 0.469 | 0.4716 | 0.3 |
| 125 | 17.03 | 10.8 | 0.703 | 0.4734 | 0.7 |
| 126 | 17.23 | 10.7 | 0.436 | 0.4469 | 0.3 |
| 127 | 17.47 | 10.5 | 0.489 | 0.6770 | 0.3 |
| 128 | 17.79 | 10.3 | 0.652 | 0.4840 | 0.7 |
| 129 | 18.00 | 10.1 | 0.329 | 0.5526 | 0.2 |
| 130 | 18.20 | 10.0 | 0.344 | 0.4063 | 0.3 |
| 131 | 18.37 | 9.9 | 0.618 | 0.4182 | 0.7 |
| 132 | 18.63 | 9.7 | 0.573 | 0.3490 | 0.7 |
| 133 | 19.22 | 9.3 | 0.941 | 0.4837 | 1.1 |
| 134 | 19.49 | 9.1 | 0.631 | 0.5180 | 0.4 |
| 135 | 19.93 | 8.9 | 0.367 | 0.6785 | 0.1 |
| 136 | 20.21 | 8.7 | 0.594 | 0.3842 | 0.5 |
| 137 | 20.43 | 8.5 | 0.639 | 0.3286 | 0.7 |
| 138 | 20.61 | 8.4 | 0.651 | 0.3193 | 0.7 |
| 139 | 20.92 | 8.2 | 0.251 | 0.3080 | 0.1 |
| 140 | 21.03 | 8.2 | 0.197 | 0.0905 | 0.2 |
| 141 | 21.27 | 8.0 | 0.283 | 0.1395 | 0.3 |
| 142 | 22.33 | 7.4 | 0.097 | 0.2029 | 0.0 |
| 143 | 22.63 | 7.2 | 0.342 | 0.2038 | 0.3 |
| 144 | 22.78 | 7.1 | 0.349 | 0.2985 | 0.2 |
| 145 | 22.98 | 7.0 | 0.359 | 0.2249 | 0.3 |
| 146 | 23.33 | 6.8 | 0.386 | 0.3949 | 0.2 |
| 147 | 23.87 | 6.5 | 0.301 | 0.2883 | 0.1 |
| 148 | 24.22 | 6.3 | 0.325 | 0.2487 | 0.2 |
| 149 | 24.92 | 5.9 | 0.598 | 0.1707 | 0.8 |
| 150 | 25.17 | 5.8 | 0.380 | 0.1372 | 0.4 |

The heat capacity comes to 2.34 MJ/(m³ K), and the last column to 0.0752 W/(m K). The mean mode moves at 0.32 km/s and has a width of 0.44 THz, against a mean spacing between branches of 25.35/150 = 0.17 THz. Weighted by the particle conductivity, the median speed is 0.77 km/s, the median lifetime 0.66 ps and the median mean free path 0.47 nm.

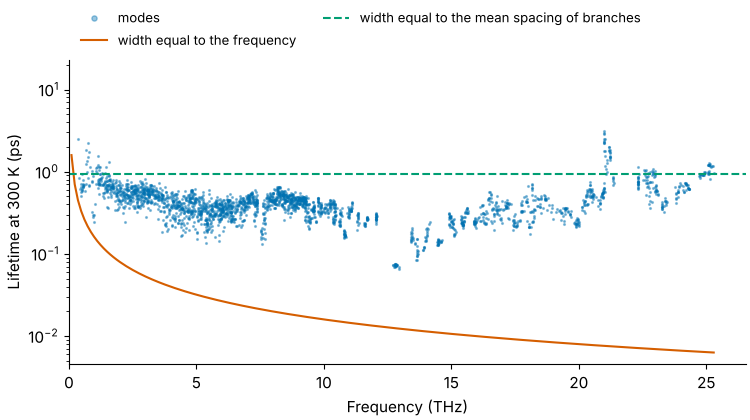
The lifetimes at 300 K of 2,500 modes of F3, picked at random from the mesh's distinct wave vectors. Modes below the dashed line overlap their neighbours, as do some above it where branches crowd. Below the solid line a mode would hardly oscillate, and none of those drawn lies there.

#### The conductivity

Conductivities are in W/(m K). x, y and z are the Cartesian axes in which the conventional cell's unit vectors are a = (1.000, 0.008, 0.001), b = (0.194, 0.981, −0.005), c = (0.191, 0.096, 0.977).

| T (K) | xx | yy | zz | yz | xz | xy | Mean as particles | Mean between branches | Mean in total | Width ÷ frequency, capped at 100%, mean by heat capacity |
| --- | --- | --- | --- | --- | --- | --- | --- | --- | --- | --- |
| 50 | 0.413 | 0.444 | 0.358 | 0.030 | 0.004 | −0.020 | 0.323 | 0.082 | 0.405 | 2.0% |
| 100 | 0.454 | 0.366 | 0.379 | 0.026 | −0.004 | −0.020 | 0.176 | 0.223 | 0.400 | 3.4% |
| 150 | 0.520 | 0.385 | 0.440 | 0.025 | −0.007 | −0.023 | 0.125 | 0.324 | 0.449 | 4.7% |
| 200 | 0.574 | 0.420 | 0.495 | 0.025 | −0.008 | −0.025 | 0.100 | 0.396 | 0.496 | 6.0% |
| 300 | 0.647 | 0.486 | 0.577 | 0.024 | −0.010 | −0.027 | 0.075 | 0.495 | 0.570 | 8.4% |
| 400 | 0.694 | 0.535 | 0.633 | 0.023 | −0.011 | −0.027 | 0.061 | 0.560 | 0.620 | 10.7% |
| 500 | 0.727 | 0.572 | 0.675 | 0.021 | −0.012 | −0.028 | 0.051 | 0.607 | 0.658 | 13.1% |
| 600 | 0.752 | 0.603 | 0.710 | 0.019 | −0.013 | −0.028 | 0.044 | 0.644 | 0.688 | 15.5% |
| 750 | 0.781 | 0.640 | 0.752 | 0.016 | −0.013 | −0.028 | 0.036 | 0.689 | 0.724 | 19.0% |
| 900 | 0.803 | 0.671 | 0.788 | 0.013 | −0.013 | −0.027 | 0.030 | 0.724 | 0.754 | 22.4% |

At 300 K the principal values are 0.476, 0.579 and 0.654, and the terms between branches give 87% of the mean. From 300 to 600 K the mean goes as T to the power 0.27, where particles with a classical heat capacity would give −1. The value at 50 K hangs on few modes, and is the least sure.

With the heat capacity C, the mean conductivity gives the diffusivity κ/C, which sets how fast a change of temperature spreads, and the effusivity √(κC), which sets how much heat a surface takes up.

| T (K) | κ (W/(m K)) | C (MJ/(m³ K)) | Diffusivity (mm²/s) | Effusivity (W √s/(m² K)) |
| --- | --- | --- | --- | --- |
| 100 | 0.400 | 1.18 | 0.340 | 690 |
| 300 | 0.570 | 2.34 | 0.244 | 1150 |
| 600 | 0.688 | 2.73 | 0.252 | 1370 |

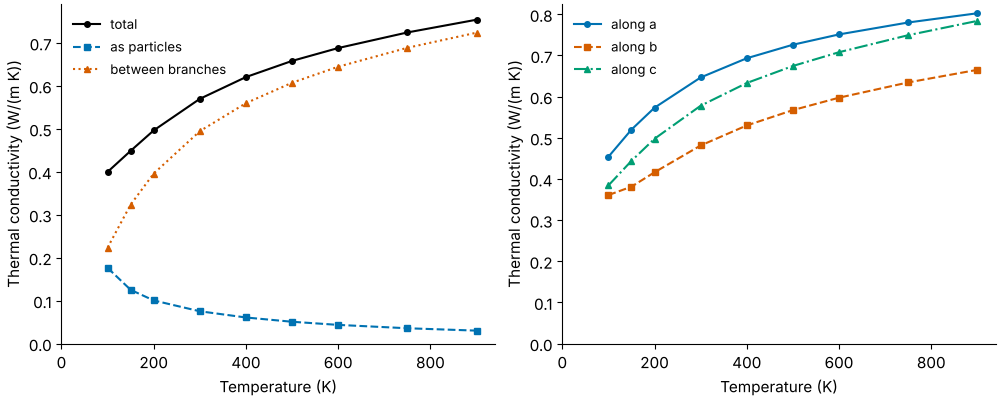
The lattice's thermal conductivity of F3, from the first run (on a mesh, with Lorentzian lines), as the mean over directions with its two parts (left), and in total along the conventional cell's axes (right).

#### Which phonons carry it

| Frequency (THz) | Particle conductivity at 300 K (mW/(m K)) |
| --- | --- |
| 0.00 to 1.27 | 29.7 |
| 1.27 to 2.54 | 13.7 |
| 2.54 to 3.80 | 7.1 |
| 3.80 to 5.07 | 3.5 |
| 5.07 to 6.34 | 2.2 |
| 6.34 to 7.61 | 1.7 |
| 7.61 to 8.87 | 2.4 |
| 8.87 to 10.14 | 1.8 |
| 10.14 to 11.41 | 0.4 |
| 11.41 to 12.68 | 0.2 |
| 12.68 to 13.95 | 0.1 |
| 13.95 to 15.21 | 0.3 |
| 15.21 to 16.48 | 1.1 |
| 16.48 to 17.75 | 2.0 |
| 17.75 to 19.02 | 2.4 |
| 19.02 to 20.28 | 2.3 |
| 20.28 to 21.55 | 1.9 |
| 21.55 to 22.82 | 0.5 |
| 22.82 to 24.09 | 0.6 |
| 24.09 to 25.35 | 1.4 |

| Mean free path up to (nm) | Share of the particle conductivity |
| --- | --- |
| 0.060 | 1.5% |
| 0.12 | 8.9% |
| 0.24 | 26.5% |
| 0.48 | 50.4% |
| 0.96 | 66.5% |
| 1.9 | 76.7% |
| 3.9 | 91.2% |
| 7.7 | 94.8% |

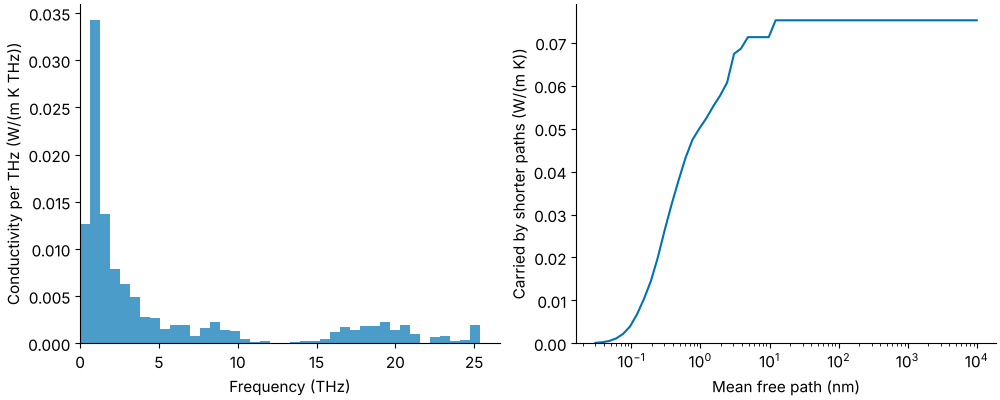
Which phonons of F3 carry the particle part of the conductivity at 300 K, by frequency (left) and accumulated over mean free path (right). Half of it comes from under 1.8 THz, and half from paths shorter than 0.47 nm.

Walls a distance L apart add a rate of about v/L to each mode. This is the mean conductivity with them, taking the terms between branches as unchanged, beside that of an isotopically pure crystal.

| T (K) | Large crystal | L = 10 nm | L = 30 nm | L = 100 nm | L = 1,000 nm | No isotopes |
| --- | --- | --- | --- | --- | --- | --- |
| 100 | 0.400 | 0.352 | 0.376 | 0.390 | 0.399 | 0.400 |
| 300 | 0.570 | 0.562 | 0.567 | 0.569 | 0.570 | 0.570 |
| 600 | 0.688 | 0.686 | 0.687 | 0.688 | 0.688 | 0.688 |

#### Convergence

At 300 K, as means over directions in W/(m K):

| Run | Wave vectors | Range of the constants (Å) | As particles | Between branches | Total |
| --- | --- | --- | --- | --- | --- |
| Main | 75 | 5.25 | 0.075 | 0.495 | 0.570 |
| Coarser mesh | 36 | 5.25 | 0.062 | 0.495 | 0.556 |
| Coarser mesh and shorter range | 36 | 4.31 | 0.055 | 0.501 | 0.556 |

The runs' differences give an error bar on the mean at 300 K. Where the finer mesh gives more, what a mesh misses is taken to go as its spacing.

| Source | Arithmetic | Change (W/(m K)) |
| --- | --- | --- |
| Mesh, carried on to an endless one | (0.570 − 0.556)/(∛(75/36) − 1) | 0.051 |
| Range of the constants | 0.556 − 0.556 | 0.000 |

The root of the sum of their squares is 0.051 W/(m K).

A finite mesh misses the longest sound waves, and relaxation times treat collisions that keep the crystal momentum as if they resisted the flow. Both tend to make the value too low, and leaving out four-phonon scattering and defects makes it too high.

### The polymorph's values

At 300 K the mean is 0.57 ± 0.05 W/(m K). That bar is the mean's alone, and covers the mesh and the range of the third-order constants, but those constants weren't tested against DFT for F3. It doesn't cover the harmonic supercell's size, four-phonon scattering, the shift of frequencies with temperature or defects, which may matter more.

At 300 K F3 conducts 0.647, 0.481 and 0.578 W/(m K) along its conventional axes a, b and c. Half of its particle part comes from mean free paths under 0.47 nm, and grains of 30 nm would bring the mean down to 0.567 W/(m K).

In F3 the modes' widths at 300 K average 8% of their frequencies, counting none as over 100%, and modes wider than their frequency hold 0.0% of the heat capacity. The theory takes the widths to be small, so the value is far rougher than its bar. The potential has no spins, so magnetic order, its heat capacity and its coupling to the lattice are left out. In F3 43% of the rms force at 300 K isn't harmonic, so its values at that temperature and above are rough. No separate long-range electric term is added to the phonons, so the splitting of longitudinal from transverse optical modes is missing at Γ and rough near it. The values are for a perfect crystal, and assume that the phase survives at each temperature.

The terms between branches here have Lorentzian lines, which overstate the pairs of modes that lie far apart in frequency. A rough test took the modes as damped oscillators instead, with 16 wave vectors, a small supercell and the widths found before. At 300 K it lowers the mean conductivity of F3 by 16%, or 19% in the worst direction. So the values with Lorentzians are probably too high by about that much, which their bars don't cover.

## Inelastic neutron scattering of polymorph F3

The phonons here are calculated in the learned interatomic potential that was used for the structure search.

A neutron that creates a phonon loses that phonon's energy, so the scattering at each momentum transfer Q maps the spectrum. For one mode of angular frequency ω and eigenvector e, the strength is |Σ b·exp(−Q·U·Q/2)·(Q·e)/√m|²·(n + 1)·ħ/(2ω). Σ runs over the primitive cell's N atoms, b is the natural element's coherent scattering length in pymatgen's table, U the atom's mean square displacement, m its mass and n the mode's occupation. The dynamical matrix is taken at Q with the atoms' positions in its phases, so e already holds the phase factor through which the atoms interfere. S(Q, E) is the sum of the strengths in an energy bin, averaged over the directions of Q, and divided by N and by the bin's width. Modes under 0.1 THz are left out.

Polymorph F3's values are those of ordering F3-1 (P1, 50 atoms) alone. It stands for 100% of the weight at 300 K, which is its own and that of any other orderings that weren't calculated and are assigned to it. It is periodic, so disorder among the sites isn't included.

### Polymorph F3

The phonons are the learned potential's, from a supercell of 2850 atoms. In each of 40 shells of Q, 0.25 1/Å thick, 100 vectors were drawn at random. The table gives S(Q, E) in thousandths of fm² per meV and atom, averaged over ranges of Q in 1/Å. Empty rows are skipped. Below the optical modes the scattering comes from few of the vectors, and is the least sure. Warming fills the low modes, but its thermal factor also weakens every one-phonon line, so the warm spectrum can lie under the cold one at high energies.

| Energy (meV) | 20 K, Q 0 to 2 | 20 K, Q 2 to 4 | 20 K, Q 4 to 6 | 20 K, Q 6 to 8 | 20 K, Q 8 to 10 | 300 K, Q 2 to 10 |
| --- | --- | --- | --- | --- | --- | --- |
| 0.0 to 2.6 | 2.5 | 55.5 | 123.6 | 191.9 | 219.3 | 347.0 |
| 2.6 to 5.2 | 2.2 | 45.4 | 103.2 | 166.2 | 207.1 | 258.3 |
| 5.2 to 7.8 | 3.1 | 49.8 | 120.3 | 193.5 | 248.0 | 226.9 |
| 7.8 to 10.4 | 2.1 | 42.4 | 110.4 | 169.6 | 223.2 | 169.7 |
| 10.4 to 13.0 | 2.3 | 43.6 | 106.5 | 173.3 | 232.2 | 147.8 |
| 13.0 to 15.6 | 1.5 | 25.8 | 62.9 | 104.7 | 139.3 | 78.6 |
| 15.6 to 18.2 | 1.7 | 28.4 | 67.0 | 111.2 | 150.5 | 73.7 |
| 18.2 to 20.8 | 2.2 | 29.5 | 68.7 | 116.7 | 157.5 | 68.7 |
| 20.8 to 23.4 | 2.4 | 24.1 | 59.2 | 96.3 | 130.3 | 51.9 |
| 23.4 to 26.0 | 2.5 | 23.7 | 56.5 | 97.0 | 132.5 | 49.5 |
| 26.0 to 28.6 | 2.5 | 17.2 | 41.6 | 70.7 | 102.0 | 34.9 |
| 28.6 to 31.2 | 2.2 | 12.9 | 32.7 | 54.4 | 80.6 | 27.2 |
| 31.2 to 33.8 | 2.4 | 12.1 | 29.1 | 51.2 | 69.7 | 20.7 |
| 33.8 to 36.4 | 3.8 | 15.9 | 38.8 | 69.1 | 93.0 | 25.9 |
| 36.4 to 38.9 | 3.7 | 13.1 | 34.0 | 60.4 | 87.3 | 25.1 |
| 38.9 to 41.5 | 1.6 | 5.4 | 14.5 | 27.2 | 37.1 | 11.3 |
| 41.5 to 44.1 | 1.8 | 6.2 | 16.5 | 30.4 | 42.9 | 13.3 |
| 44.1 to 46.7 | 1.0 | 4.3 | 11.0 | 20.1 | 28.1 | 9.2 |
| 46.7 to 49.3 | 0.5 | 2.3 | 6.1 | 10.8 | 15.7 | 5.2 |
| 49.3 to 51.9 | 0.2 | 1.1 | 2.9 | 5.3 | 7.6 | 2.6 |
| 51.9 to 54.5 | 0.2 | 1.1 | 2.9 | 5.1 | 7.3 | 2.5 |
| 54.5 to 57.1 | 0.3 | 2.4 | 6.4 | 11.7 | 16.4 | 5.6 |
| 57.1 to 59.7 | 0.1 | 1.1 | 3.0 | 5.2 | 7.2 | 2.6 |
| 59.7 to 62.3 | 0.3 | 2.8 | 7.0 | 12.1 | 18.4 | 5.8 |
| 62.3 to 64.9 | 0.3 | 2.4 | 6.2 | 10.9 | 15.4 | 5.1 |
| 64.9 to 67.5 | 0.2 | 2.2 | 5.2 | 9.0 | 13.8 | 4.1 |
| 67.5 to 70.1 | 0.4 | 2.9 | 7.7 | 13.9 | 18.7 | 5.6 |
| 70.1 to 72.7 | 0.3 | 2.2 | 6.1 | 10.4 | 14.7 | 4.5 |
| 72.7 to 75.3 | 0.4 | 2.4 | 6.0 | 10.7 | 14.9 | 4.3 |
| 75.3 to 77.9 | 0.4 | 2.2 | 5.6 | 9.4 | 14.3 | 3.3 |
| 77.9 to 80.5 | 0.3 | 1.2 | 2.9 | 5.0 | 7.8 | 2.2 |
| 80.5 to 83.1 | 0.5 | 1.4 | 3.8 | 7.1 | 10.4 | 3.1 |
| 83.1 to 85.7 | 0.5 | 2.0 | 5.1 | 9.0 | 13.7 | 3.4 |
| 85.7 to 88.3 | 0.6 | 2.4 | 6.2 | 10.2 | 15.3 | 2.6 |
| 88.3 to 90.9 | 0.0 | 0.1 | 0.2 | 0.5 | 0.8 | 0.1 |
| 90.9 to 93.5 | 0.1 | 1.0 | 2.1 | 3.5 | 5.4 | 1.0 |
| 93.5 to 96.1 | 0.4 | 1.7 | 4.4 | 7.9 | 11.2 | 2.2 |
| 96.1 to 98.7 | 0.2 | 0.8 | 2.2 | 3.8 | 5.7 | 1.3 |
| 98.7 to 101.3 | 0.2 | 0.8 | 2.2 | 3.9 | 5.4 | 1.3 |
| 101.3 to 103.9 | 0.1 | 0.6 | 1.7 | 2.8 | 4.3 | 1.0 |
| 103.9 to 106.5 | 0.1 | 0.4 | 1.1 | 1.8 | 2.7 | 0.7 |

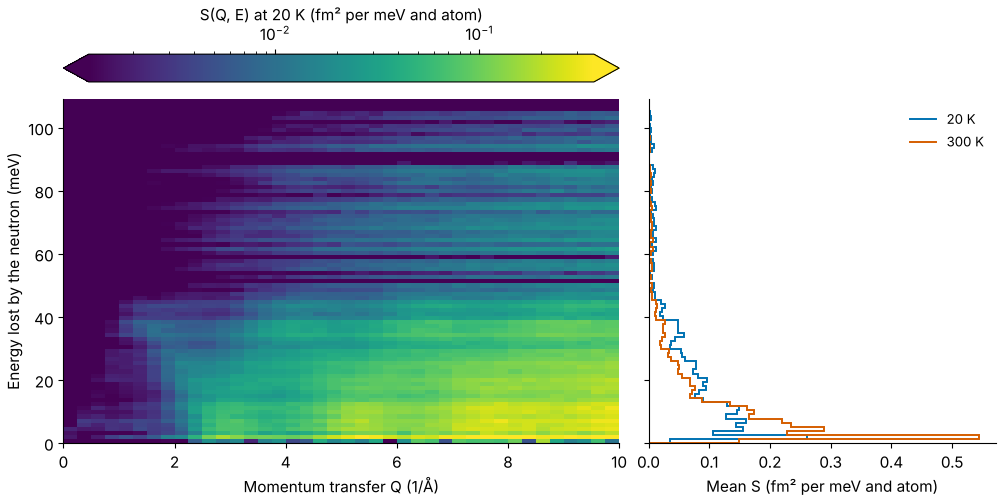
The coherent one-phonon scattering by a powder of F3 at 20 K (left, on a logarithmic scale), and its mean over Q from 2 to 10 1/Å at two temperatures (right). The speckle comes from sampling 100 vectors in each shell of Q.

These are the peaks of the mean spectrum at 20 K. A peak is a bin, 1.30 meV wide, that stands over three combined standard errors above the dip between it and any higher one. The search starts after the first bin that lies wholly above 0.1 THz, and at most the ten highest are listed. The spectrum is highest at 1.9 meV, with S = 0.2602 ±0.0045, but that bin doesn't pass this test, so the table omits it.

| Energy (meV) | THz | S (fm² per meV and atom) | Standard error of S over ten batches of directions |
| --- | --- | --- | --- |
| 7.1 | 1.73 | 0.1610 | ±0.0024 |
| 11.0 | 2.67 | 0.1486 | ±0.0016 |
| 17.5 | 4.24 | 0.0952 | ±0.0014 |
| 20.1 | 4.87 | 0.0968 | ±0.0012 |
| 24.0 | 5.81 | 0.0775 | ±0.0008 |
| 34.4 | 8.32 | 0.0592 | ±0.0005 |
| 43.5 | 10.52 | 0.0266 | ±0.0004 |
| 61.7 | 14.91 | 0.0130 | ±0.0002 |
| 64.3 | 15.54 | 0.0122 | ±0.0002 |
| 74.6 | 18.05 | 0.0121 | ±0.0001 |

### Limits

As a test, six supercells were drawn from the harmonic phonons' own distribution of displacements, with zero-point motion. This is the rms force that the harmonic constants miss in them, as a share of the whole, at the first of 100, 300 and 600 K where it passes 40%. The test's supercell is smaller than the phonons', and has harmonic constants of its own. A large share need not shift an element's mean frequency much.

| T (K) | All atoms of F3 | F | V | Sb | Ce |
| --- | --- | --- | --- | --- | --- |
| 300 | 43% | 49% | 32% | 36% | 43% |

The bars cover the sampling alone. Incoherent scattering, absorption, scattering by several phonons and the modes' widths are left out, as is which Q and E an instrument can reach. In F3 43% of the rms force at 300 K isn't harmonic, so its values at that temperature and above are rough. No separate long-range electric term is added to the phonons, so the splitting of longitudinal from transverse optical modes is missing at Γ and rough near it. The potential has no spins, and magnetic scattering is left out.

## Local structure and the atoms' vibrations of polymorph F3

The phonons here are calculated in the learned interatomic potential that was used for the structure search.

Total scattering and X-ray absorption fine structure see distances between atoms, blurred by vibration. Neighbours tend to move together, so the blur is less than their separate motions would give. For two atoms joined by the unit vector d, the mean square relative displacement is σ² = d·U₁·d + d·U₂·d − 2⟨(d·u₁)(d·u₂)⟩, where U is an atom's own mean square displacement and the last term is summed over all the phonons with their phases.

Polymorph F3's values are those of ordering F3-1 (P1, 50 atoms) alone. It stands for 100% of the weight at 300 K, which is its own and that of any other orderings that weren't calculated and are assigned to it. It is periodic, so disorder among the sites isn't included.

### Polymorph F3

The phonons are the learned potential's, from a supercell of 2850 atoms and a mesh of 8×8×6 wave vectors. Distances are those of its static structure, with no thermal expansion.

#### Near contacts

Each row is a set of contacts that symmetry makes equal, in the first shell of its two elements. Two elements are listed if their shortest distance is within 1.25 times the larger of their nearest-neighbour distances. A shell ends at the widest gap in their distances that begins within 1.35 times the shortest. σ² is in Å². The last column is the share of the two atoms' separate motion at 300 K that their moving together removes.

| Pair | Length (Å) | In the primitive cell | σ² at 20 K | σ² at 100 K | σ² at 200 K | σ² at 300 K | σ² at 450 K | σ² at 600 K | Correlation |
| --- | --- | --- | --- | --- | --- | --- | --- | --- | --- |
| V–F | 1.675 | 1 | 0.0015 | 0.0015 | 0.0015 | 0.0016 | 0.0017 | 0.0020 | 93% |
| V–F | 1.683 | 1 | 0.0015 | 0.0015 | 0.0015 | 0.0016 | 0.0018 | 0.0021 | 93% |
| V–F | 1.690 | 1 | 0.0015 | 0.0015 | 0.0016 | 0.0016 | 0.0018 | 0.0021 | 94% |
| V–F | 1.696 | 1 | 0.0016 | 0.0016 | 0.0016 | 0.0017 | 0.0019 | 0.0022 | 94% |
| V–F | 1.698 | 1 | 0.0016 | 0.0016 | 0.0016 | 0.0017 | 0.0019 | 0.0022 | 95% |
| V–F | 1.702 | 1 | 0.0016 | 0.0017 | 0.0017 | 0.0018 | 0.0021 | 0.0025 | 95% |
| V–F | 1.708 | 1 | 0.0016 | 0.0017 | 0.0017 | 0.0018 | 0.0021 | 0.0024 | 94% |
| V–F | 1.818 | 1 | 0.0021 | 0.0021 | 0.0022 | 0.0025 | 0.0031 | 0.0037 | 87% |
| V–F | 1.826 | 1 | 0.0020 | 0.0021 | 0.0021 | 0.0024 | 0.0029 | 0.0035 | 89% |
| V–F | 1.841 | 1 | 0.0022 | 0.0022 | 0.0023 | 0.0026 | 0.0033 | 0.0040 | 84% |
| V–F | 1.843 | 1 | 0.0022 | 0.0022 | 0.0024 | 0.0027 | 0.0034 | 0.0041 | 85% |
| V–F | 1.851 | 1 | 0.0023 | 0.0023 | 0.0025 | 0.0028 | 0.0035 | 0.0043 | 83% |
| V–F | 1.856 | 1 | 0.0022 | 0.0022 | 0.0024 | 0.0027 | 0.0034 | 0.0042 | 84% |
| V–F | 1.856 | 1 | 0.0024 | 0.0025 | 0.0027 | 0.0032 | 0.0041 | 0.0051 | 83% |
| V–F | 1.860 | 1 | 0.0023 | 0.0023 | 0.0025 | 0.0028 | 0.0036 | 0.0044 | 86% |
| V–F | 1.862 | 1 | 0.0023 | 0.0023 | 0.0024 | 0.0028 | 0.0035 | 0.0042 | 87% |
| V–F | 1.877 | 1 | 0.0026 | 0.0028 | 0.0034 | 0.0042 | 0.0056 | 0.0072 | 82% |
| V–F | 1.880 | 1 | 0.0026 | 0.0026 | 0.0029 | 0.0035 | 0.0045 | 0.0056 | 86% |
| V–F | 1.882 | 1 | 0.0025 | 0.0026 | 0.0029 | 0.0034 | 0.0044 | 0.0055 | 87% |
| V–F | 1.889 | 1 | 0.0027 | 0.0027 | 0.0031 | 0.0038 | 0.0049 | 0.0062 | 86% |
| V–F | 1.898 | 1 | 0.0030 | 0.0033 | 0.0042 | 0.0054 | 0.0073 | 0.0094 | 77% |
| V–F | 1.900 | 1 | 0.0023 | 0.0024 | 0.0027 | 0.0031 | 0.0040 | 0.0050 | 81% |
| V–F | 1.900 | 1 | 0.0024 | 0.0025 | 0.0027 | 0.0032 | 0.0041 | 0.0051 | 82% |
| V–F | 1.905 | 1 | 0.0024 | 0.0025 | 0.0028 | 0.0033 | 0.0042 | 0.0053 | 82% |
| V–F | 1.911 | 1 | 0.0024 | 0.0025 | 0.0028 | 0.0034 | 0.0043 | 0.0054 | 83% |
| V–F | 1.920 | 1 | 0.0024 | 0.0026 | 0.0030 | 0.0036 | 0.0046 | 0.0058 | 81% |
| V–F | 1.928 | 1 | 0.0028 | 0.0029 | 0.0034 | 0.0041 | 0.0055 | 0.0069 | 71% |
| V–F | 1.928 | 1 | 0.0027 | 0.0029 | 0.0034 | 0.0042 | 0.0056 | 0.0071 | 84% |
| V–F | 1.932 | 1 | 0.0025 | 0.0026 | 0.0030 | 0.0035 | 0.0046 | 0.0058 | 86% |
| V–F | 1.939 | 1 | 0.0027 | 0.0028 | 0.0031 | 0.0037 | 0.0048 | 0.0061 | 73% |
| V–F | 1.940 | 1 | 0.0029 | 0.0031 | 0.0037 | 0.0045 | 0.0061 | 0.0078 | 80% |
| V–F | 1.990 | 1 | 0.0026 | 0.0028 | 0.0034 | 0.0042 | 0.0056 | 0.0071 | 84% |
| V–F | 2.007 | 1 | 0.0030 | 0.0032 | 0.0038 | 0.0047 | 0.0064 | 0.0081 | 84% |
| V–F | 2.017 | 1 | 0.0030 | 0.0032 | 0.0038 | 0.0048 | 0.0064 | 0.0082 | 79% |
| V–F | 2.056 | 1 | 0.0036 | 0.0040 | 0.0054 | 0.0071 | 0.0098 | 0.0128 | 76% |
| V–F | 2.070 | 1 | 0.0035 | 0.0039 | 0.0051 | 0.0067 | 0.0093 | 0.0121 | 77% |
| Sb–F | 1.837 | 1 | 0.0014 | 0.0014 | 0.0015 | 0.0015 | 0.0018 | 0.0021 | 98% |
| Sb–F | 1.837 | 1 | 0.0014 | 0.0014 | 0.0015 | 0.0015 | 0.0018 | 0.0021 | 98% |
| Sb–F | 1.838 | 1 | 0.0014 | 0.0014 | 0.0015 | 0.0016 | 0.0018 | 0.0021 | 96% |
| Sb–F | 1.843 | 1 | 0.0015 | 0.0015 | 0.0015 | 0.0016 | 0.0018 | 0.0021 | 96% |
| Sb–F | 1.847 | 1 | 0.0015 | 0.0015 | 0.0015 | 0.0016 | 0.0019 | 0.0022 | 95% |
| Sb–F | 1.849 | 1 | 0.0015 | 0.0015 | 0.0015 | 0.0016 | 0.0019 | 0.0022 | 94% |
| Sb–F | 1.894 | 1 | 0.0017 | 0.0017 | 0.0017 | 0.0019 | 0.0023 | 0.0028 | 92% |
| Sb–F | 1.898 | 1 | 0.0017 | 0.0018 | 0.0018 | 0.0020 | 0.0025 | 0.0030 | 92% |
| Sb–F | 1.911 | 1 | 0.0017 | 0.0017 | 0.0018 | 0.0020 | 0.0024 | 0.0030 | 92% |
| Sb–F | 1.925 | 1 | 0.0019 | 0.0019 | 0.0020 | 0.0023 | 0.0028 | 0.0035 | 92% |
| Sb–F | 1.946 | 1 | 0.0019 | 0.0019 | 0.0021 | 0.0024 | 0.0030 | 0.0037 | 92% |
| Sb–F | 1.966 | 1 | 0.0020 | 0.0021 | 0.0023 | 0.0026 | 0.0034 | 0.0042 | 90% |
| Ce–F | 1.965 | 1 | 0.0017 | 0.0017 | 0.0018 | 0.0019 | 0.0023 | 0.0028 | 91% |
| Ce–F | 2.238 | 1 | 0.0027 | 0.0029 | 0.0035 | 0.0045 | 0.0061 | 0.0078 | 67% |
| Ce–F | 2.270 | 1 | 0.0030 | 0.0034 | 0.0044 | 0.0058 | 0.0081 | 0.0105 | 59% |
| Ce–F | 2.288 | 1 | 0.0028 | 0.0031 | 0.0040 | 0.0052 | 0.0073 | 0.0094 | 74% |
| Ce–F | 2.314 | 1 | 0.0029 | 0.0032 | 0.0043 | 0.0056 | 0.0078 | 0.0101 | 71% |
| Ce–F | 2.340 | 1 | 0.0031 | 0.0035 | 0.0047 | 0.0062 | 0.0087 | 0.0113 | 62% |
| Ce–F | 2.382 | 1 | 0.0030 | 0.0034 | 0.0046 | 0.0061 | 0.0086 | 0.0112 | 60% |
| Ce–F | 2.385 | 1 | 0.0041 | 0.0050 | 0.0073 | 0.0101 | 0.0145 | 0.0191 | 56% |
| Ce–F | 2.390 | 1 | 0.0045 | 0.0058 | 0.0088 | 0.0123 | 0.0178 | 0.0234 | 50% |
| Ce–F | 2.402 | 1 | 0.0031 | 0.0037 | 0.0051 | 0.0068 | 0.0095 | 0.0124 | 67% |
| Ce–F | 2.414 | 1 | 0.0028 | 0.0033 | 0.0044 | 0.0058 | 0.0081 | 0.0105 | 68% |
| Ce–F | 2.422 | 1 | 0.0033 | 0.0040 | 0.0058 | 0.0078 | 0.0111 | 0.0146 | 60% |
| Ce–F | 2.454 | 1 | 0.0040 | 0.0057 | 0.0089 | 0.0126 | 0.0182 | 0.0240 | 47% |
| Ce–F | 2.465 | 1 | 0.0029 | 0.0037 | 0.0054 | 0.0073 | 0.0103 | 0.0135 | 65% |
| Ce–F | 2.486 | 1 | 0.0034 | 0.0046 | 0.0070 | 0.0097 | 0.0139 | 0.0182 | 45% |
| Ce–F | 2.522 | 1 | 0.0039 | 0.0053 | 0.0082 | 0.0115 | 0.0167 | 0.0219 | 45% |
| Ce–F | 2.546 | 1 | 0.0042 | 0.0059 | 0.0094 | 0.0133 | 0.0194 | 0.0255 | 47% |
| Ce–F | 2.554 | 1 | 0.0038 | 0.0060 | 0.0099 | 0.0141 | 0.0205 | 0.0270 | 39% |

Where a shell is narrow, a measurement sees its thermal σ² and the static variance of its lengths added together. By kind, and split at any gap of over 0.2 Å, these are:

| Pair | Contacts in the primitive cell | Mean length (Å) | Static variance (Å²) | Thermal σ² at 20 K (Å²) | At 300 K | Range of lengths (Å) | Range of σ² at 300 K |
| --- | --- | --- | --- | --- | --- | --- | --- |
| V–F | 36 | 1.868 | 0.0107 | 0.0024 | 0.0033 | 1.675 to 2.070 | 0.0016 to 0.0071 |
| Sb–F | 12 | 1.883 | 0.0020 | 0.0016 | 0.0019 | 1.837 to 1.966 | 0.0015 to 0.0026 |
| Ce–F from 1.97 Å | 1 | 1.965 | 0.0000 | 0.0017 | 0.0019 | 1.965 to 1.965 | 0.0019 to 0.0019 |
| Ce–F from 2.24 Å | 17 | 2.404 | 0.0084 | 0.0034 | 0.0085 | 2.238 to 2.554 | 0.0045 to 0.0141 |

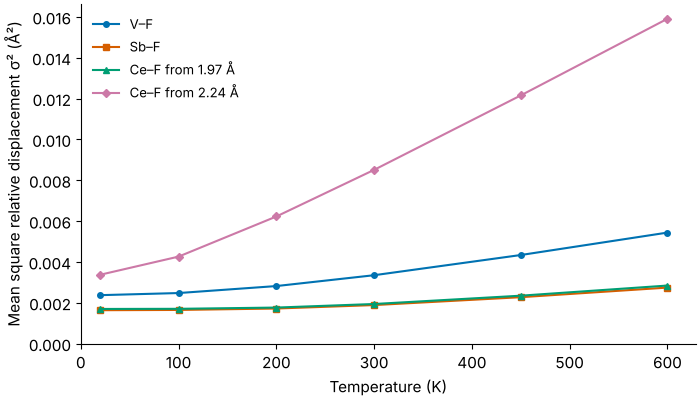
The mean σ² of each kind of near contact in F3. A stiff bond has a small value that rises slowly.

#### Pair distribution

Every pair within 13.5 Å adds a Gaussian of variance σ² at its distance. With ρᵢⱼ(r) the pairs of two elements per Å and per atom, each counted from both of its atoms, ρ the atoms per Å³ and w an element's weight, G(r) = Σ wᵢ·wⱼ·ρᵢⱼ(r)/(⟨w⟩²·r) − 4πr·ρ. Here ρ = 1/14.227. For X-rays w is taken as the atomic number, and for neutrons it is the natural element's scattering length in pymatgen's table. That length is negative for V, whose pairs with the other elements give negative peaks. At 300 K, in 1/Å²:

| r (Å) | X-rays | neutrons |
| --- | --- | --- |
| 1.20 | −1.06 | −1.06 |
| 1.30 | −1.15 | −1.15 |
| 1.40 | −1.24 | −1.24 |
| 1.50 | −1.32 | −1.32 |
| 1.60 | −1.27 | −1.43 |
| 1.70 | 0.10 | −1.64 |
| 1.80 | 1.88 | −0.65 |
| 1.90 | 4.42 | −0.12 |
| 2.00 | 0.47 | −1.31 |
| 2.10 | −1.43 | −1.82 |
| 2.20 | −1.10 | −1.54 |
| 2.30 | −0.06 | −0.79 |
| 2.40 | 0.61 | 0.76 |
| 2.50 | 0.73 | 3.36 |
| 2.60 | 0.51 | 5.32 |
| 2.70 | −0.18 | 4.54 |
| 2.80 | −1.08 | 2.13 |
| 2.90 | −1.72 | 0.25 |
| 3.00 | −2.07 | −0.69 |
| 3.10 | −2.25 | −1.16 |
| 3.20 | −2.34 | −1.40 |
| 3.30 | −2.29 | −1.52 |
| 3.40 | −1.87 | −1.50 |
| 3.50 | −1.20 | −1.23 |
| 3.60 | −0.79 | −0.85 |
| 3.70 | −0.07 | −0.35 |
| 3.80 | 0.31 | −0.08 |
| 3.90 | −0.07 | −0.53 |
| 4.00 | 0.95 | −0.69 |
| 4.10 | 2.77 | −0.50 |
| 4.20 | 3.74 | −0.18 |
| 4.30 | 2.69 | 0.00 |
| 4.40 | 1.30 | 0.01 |
| 4.50 | 0.46 | 0.04 |
| 4.60 | 0.09 | 0.14 |
| 4.70 | −0.03 | 0.32 |
| 4.80 | 0.08 | 0.61 |
| 4.90 | 0.35 | 0.99 |
| 5.00 | 0.43 | 1.24 |
| 5.10 | −0.03 | 1.11 |
| 5.20 | −0.73 | 0.65 |
| 5.30 | −1.06 | 0.11 |
| 5.40 | −0.93 | −0.30 |
| 5.50 | −0.62 | −0.48 |
| 5.60 | −0.53 | −0.49 |
| 5.70 | −0.68 | −0.38 |
| 5.80 | −0.41 | −0.15 |
| 5.90 | 0.42 | 0.15 |
| 6.00 | 1.04 | 0.34 |
| 6.10 | 0.70 | 0.32 |
| 6.20 | 0.00 | 0.15 |
| 6.30 | −0.46 | −0.05 |
| 6.40 | −0.69 | −0.22 |
| 6.50 | −0.72 | −0.40 |
| 6.60 | −0.52 | −0.57 |
| 6.70 | −0.09 | −0.62 |
| 6.80 | 0.19 | −0.51 |
| 6.90 | −0.02 | −0.30 |
| 7.00 | −0.41 | −0.13 |
| 7.10 | −0.59 | −0.03 |
| 7.20 | −0.42 | 0.04 |
| 7.30 | −0.07 | 0.13 |
| 7.40 | 0.12 | 0.19 |
| 7.50 | −0.16 | 0.16 |
| 7.60 | −0.40 | 0.12 |
| 7.70 | −0.27 | 0.12 |
| 7.80 | −0.25 | 0.16 |
| 7.90 | 0.10 | 0.30 |
| 8.00 | 1.16 | 0.51 |

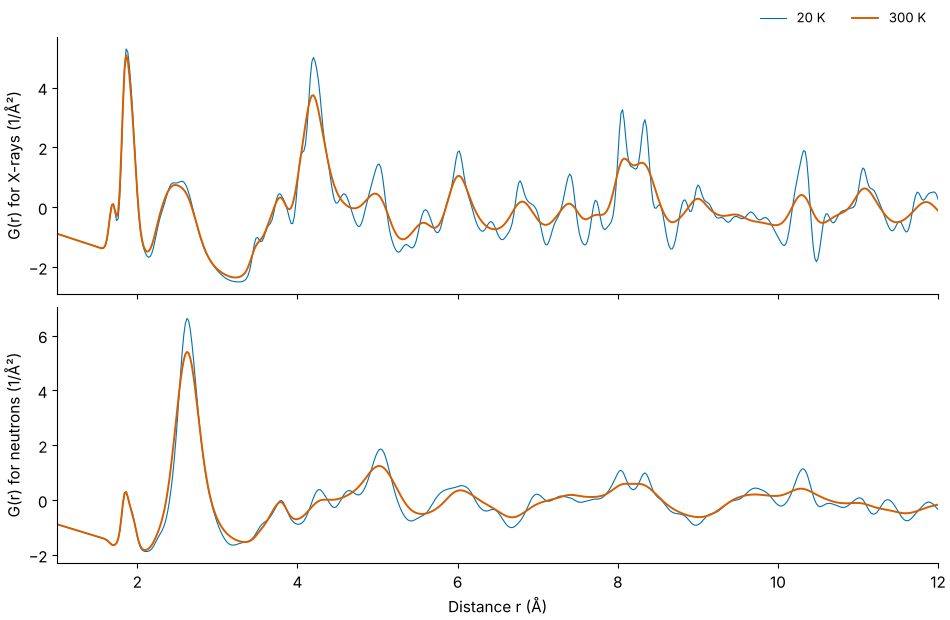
The reduced pair distribution function of F3 at 20 and 300 K, weighted for X-rays and for neutrons. The peaks' widths come from harmonic vibration alone, with no instrument's blur.

#### Kinetic energies and isotopes

An atom's kinetic energy K is half of its share of every mode's energy, and its mean force constant is its mass times its mean square angular frequency. K exceeds the classical 3kT/2 by an amount that, when hot, goes as the force constant over the mass, so among one element's sites the stiffest draws the heavy isotopes most. Modes too soft to count elsewhere are given their classical energy here. For a nominal isotope one unit heavier than the element's mean mass m, whether or not it has one, ln β = (K/kT − 3/2)/(m + 1), to first order in the mass. For the first site below at 300 K that is (49.039/25.852 − 1.5)/(19.00 + 1) = 19.85×10⁻³. Between two phases at equilibrium the difference of their 1000 ln β is the vibrational part of the fractionation, per thousand. In the heaviest elements the nucleus's size matters more.

| Element | Atoms | Nearest neighbour (Å) | K at 20 K (meV) | K at 300 K | K at 600 K | Force constant (N/m) | 1000 ln β at 300 K | At 600 K |
| --- | --- | --- | --- | --- | --- | --- | --- | --- |
| F | 1 | 1.894 | 30.654 | 49.039 | 83.113 | 173 | 19.85 | 5.37 |
| F | 1 | 1.837 | 30.967 | 50.139 | 83.848 | 197 | 21.97 | 6.08 |
| F | 1 | 1.847 | 30.069 | 49.726 | 83.606 | 190 | 21.18 | 5.85 |
| F | 1 | 1.911 | 29.872 | 48.455 | 82.768 | 161 | 18.72 | 5.04 |
| F | 1 | 1.856 | 28.010 | 47.057 | 81.971 | 136 | 16.01 | 4.27 |
| F | 1 | 1.683 | 30.596 | 50.573 | 84.255 | 213 | 22.82 | 6.48 |
| F | 1 | 1.851 | 27.303 | 46.694 | 81.770 | 130 | 15.31 | 4.08 |
| F | 1 | 1.843 | 27.130 | 46.673 | 81.767 | 130 | 15.27 | 4.07 |
| F | 1 | 1.898 | 26.762 | 45.974 | 81.340 | 116 | 13.92 | 3.66 |
| F | 1 | 1.877 | 27.889 | 46.818 | 81.816 | 131 | 15.55 | 4.12 |
| F | 1 | 1.900 | 32.298 | 49.333 | 83.230 | 176 | 20.42 | 5.49 |
| F | 1 | 1.818 | 28.431 | 47.519 | 82.255 | 146 | 16.91 | 4.54 |
| F | 1 | 1.928 | 26.017 | 45.599 | 81.133 | 110 | 13.19 | 3.46 |
| F | 1 | 1.696 | 30.819 | 50.032 | 83.873 | 199 | 21.77 | 6.11 |
| F | 1 | 1.946 | 30.713 | 48.876 | 82.997 | 169 | 19.53 | 5.26 |
| F | 1 | 1.928 | 30.614 | 48.031 | 82.467 | 151 | 17.90 | 4.75 |
| F | 1 | 1.889 | 28.355 | 46.813 | 81.795 | 130 | 15.54 | 4.10 |
| F | 1 | 1.837 | 31.524 | 50.581 | 84.109 | 206 | 22.83 | 6.34 |
| F | 1 | 1.826 | 29.070 | 47.809 | 82.412 | 150 | 17.47 | 4.70 |
| F | 1 | 1.708 | 29.350 | 49.398 | 83.482 | 187 | 20.54 | 5.73 |
| F | 1 | 1.898 | 30.340 | 48.584 | 82.835 | 164 | 18.97 | 5.11 |
| F | 1 | 1.838 | 31.540 | 50.405 | 84.005 | 202 | 22.49 | 6.24 |
| F | 1 | 1.849 | 30.033 | 49.591 | 83.522 | 187 | 20.92 | 5.77 |
| F | 1 | 1.925 | 29.645 | 47.753 | 82.331 | 147 | 17.36 | 4.62 |
| F | 1 | 1.965 | 26.861 | 47.275 | 82.150 | 143 | 16.44 | 4.44 |
| F | 1 | 1.675 | 29.901 | 50.479 | 84.236 | 213 | 22.63 | 6.46 |
| F | 1 | 1.856 | 27.573 | 46.599 | 81.702 | 128 | 15.13 | 4.01 |
| F | 1 | 1.841 | 29.271 | 47.622 | 82.285 | 146 | 17.11 | 4.57 |
| F | 1 | 1.690 | 30.215 | 50.156 | 83.979 | 203 | 22.01 | 6.21 |
| F | 1 | 1.860 | 27.694 | 46.697 | 81.760 | 130 | 15.32 | 4.07 |
| F | 1 | 1.900 | 31.265 | 48.683 | 82.857 | 164 | 19.16 | 5.13 |
| F | 1 | 1.939 | 25.419 | 45.431 | 81.052 | 107 | 12.87 | 3.38 |
| F | 1 | 1.905 | 29.767 | 48.302 | 82.684 | 159 | 18.42 | 4.96 |
| F | 1 | 1.702 | 31.173 | 50.060 | 83.846 | 198 | 21.82 | 6.08 |
| F | 1 | 1.966 | 31.371 | 48.506 | 82.725 | 159 | 18.82 | 5.00 |
| F | 1 | 1.880 | 29.341 | 47.347 | 82.088 | 139 | 16.57 | 4.38 |
| F | 1 | 1.882 | 29.035 | 47.246 | 82.042 | 138 | 16.38 | 4.34 |
| F | 1 | 1.843 | 31.321 | 50.055 | 83.778 | 195 | 21.81 | 6.02 |
| F | 1 | 1.862 | 28.703 | 47.266 | 82.073 | 139 | 16.42 | 4.37 |
| F | 1 | 1.698 | 29.809 | 49.700 | 83.687 | 194 | 21.13 | 5.93 |
| V | 1 | 1.683 | 35.231 | 51.456 | 84.502 | 582 | 9.44 | 2.59 |
| V | 1 | 1.877 | 30.550 | 48.143 | 82.526 | 410 | 6.97 | 1.85 |
| V | 1 | 1.698 | 34.260 | 51.515 | 84.607 | 593 | 9.49 | 2.63 |
| V | 1 | 1.675 | 35.835 | 51.938 | 84.792 | 607 | 9.80 | 2.69 |
| V | 1 | 1.690 | 35.285 | 51.499 | 84.520 | 583 | 9.47 | 2.59 |
| V | 1 | 1.696 | 33.936 | 51.317 | 84.494 | 583 | 9.34 | 2.58 |
| Sb | 1 | 1.837 | 23.886 | 46.749 | 81.937 | 878 | 2.51 | 0.69 |
| Sb | 1 | 1.838 | 23.440 | 46.531 | 81.811 | 852 | 2.44 | 0.67 |
| Ce | 1 | 2.382 | 13.262 | 40.687 | 78.531 | 218 | 0.52 | 0.13 |
| Ce | 1 | 1.965 | 15.551 | 41.813 | 79.145 | 359 | 0.83 | 0.22 |

### Limits

As a test, six supercells were drawn from the harmonic phonons' own distribution of displacements, with zero-point motion. This is the rms force that the harmonic constants miss in them, as a share of the whole, at the first of 100, 300 and 600 K where it passes 40%. The test's supercell is smaller than the phonons', and has harmonic constants of its own. A large share need not shift an element's mean frequency much.

| T (K) | All atoms of F3 | F | V | Sb | Ce |
| --- | --- | --- | --- | --- | --- |
| 300 | 43% | 49% | 32% | 36% | 43% |

The motion is harmonic, so the peaks are symmetric. These values have no error bar of their own. The potential has no spins, so magnetic order, its heat capacity and its coupling to the lattice are left out. In F3 43% of the rms force at 300 K isn't harmonic, so its values at that temperature and above are rough. No separate long-range electric term is added to the phonons, so the splitting of longitudinal from transverse optical modes is missing at Γ and rough near it.
